# Simulated properties of Y2V4Cu3O16, polymorph S1

The nominal charges in Y2V4Cu3O16 are Y +3, V +5, Cu +2 and O -2. A structure search gave the polymorphs and their orderings their names. “The learned potential” is the interatomic potential of that search. Our DFT code, like VASP, is a plane-wave DFT code. r²SCAN+EpsX is a hybrid whose share of exact exchange is set by the crystal's calculated ε∞. These logs supplement a report on the compound, whose other calculations supply the inputs that aren't derived here.

S1, an ordered state, as relaxed in r²SCAN+rVV10 with no U, in fractional coordinates:
P-1; a 5.113, b 6.484, c 9.891, α 100.4, β 100.1, γ 111.5
Y 2i 0.376 0.227 0.058
V 2i 0.093 0.834 0.693
V 2i 0.833 0.299 0.820
Cu 2i 0.295 0.369 0.642
Cu 1f 0.500 0.000 0.500
O 2i 0.703 0.328 0.286
O 2i 0.711 0.936 0.373
O 2i 0.975 0.065 0.148
O 2i 0.809 0.570 0.079
O 2i 0.845 0.174 0.655
O 2i 0.332 0.519 0.208
O 2i 0.207 0.330 0.437
O 2i 0.628 0.116 0.905
Y has 8 O at 2.29–2.44 Å; V has 4 O at 1.65–1.77 Å; Cu has 4 or 5 O at 1.88–2.22 Å.
By those neighbours, the Y polyhedra share edges with one another and form sheets; no two V share an anion; the Cu polyhedra share corners with one another and form chains. All the bonds between cations and anions together form a three-dimensional network.

A calculation below may use another cell or other axes, or relax the structure again.

## Magnetism of Y2V4Cu3O16, polymorph S1

These runs look for the magnetic ground state. They fix a Hubbard U, try several fillings of the open shells, and go on to compare spin orders where there are any to compare.

Starting structure, polymorph S1, as r²SCAN+rVV10 relaxed it
atoms  volume (Å³ an atom)
25     11.572

Our DFT code, linear response in r²SCAN+U, polymorph S1, in a first state, with U in = Cu 4.0 eV, cell repeated 2×1×1
Crystal: 50 atoms, lattice volume = 578.608 Å³
Cu (atom 20 and its equivalents): n₀ = 9.1962, χ₀ = -0.0848 eV⁻¹, χ = -0.0664 eV⁻¹, U = 3.274 eV
Cu (atom 21 and its equivalents): n₀ = 9.2498, χ₀ = -0.0874 eV⁻¹, χ = -0.0659 eV⁻¹, U = 3.735 eV

Our DFT code, linear response in r²SCAN+U, polymorph S1, in the lowest state of the search below, with U in = Cu 3.43 eV, cell repeated 2×1×1
Crystal: 50 atoms, lattice volume = 578.608 Å³
Cu (atom 20 and its equivalents): n₀ = 9.2034, χ₀ = -0.0897 eV⁻¹, χ = -0.0687 eV⁻¹, U = 3.395 eV
Cu (atom 21 and its equivalents): n₀ = 9.2537, χ₀ = -0.0909 eV⁻¹, χ = -0.0673 eV⁻¹, U = 3.850 eV

U by element, polymorph S1. The U used comes from the state before the last search, as the mean over that element's sites, and the last column is how far it moves when recalculated in that search's lowest state
element  U used (eV)  from             change (eV)
Cu       3.43         linear response  0.12

Occupation-matrix control in r²SCAN+U, polymorph S1, Cu with 9 electrons: 5 of 5 starts converged, and the lowest 5 end within 1 meV an ion of each other
above lowest (eV an ion)  gap (eV)  moments (μB)
0.0000                    1.58      O |m| 0.00 to 0.10 Cu |m| 0.68 to 0.74

Our DFT code, U-ramping in r²SCAN+U, polymorph S1 (some columns)
ramp step   1: up U = 0.0000 eV  F+E_penalty+E_count = -48398.06934695 eV  (n_scf = 23, accepted)
ramp step   2: up U = 0.2500 eV  F+E_penalty+E_count = -48397.93670548 eV  (n_scf = 11, accepted)
ramp step   3: up U = 0.5000 eV  F+E_penalty+E_count = -48397.80605992 eV  (n_scf = 11, accepted)
ramp step   4: up U = 1.0000 eV  F+E_penalty+E_count = -48397.55043504 eV  (n_scf = 12, accepted)
ramp step   5: up U = 1.5000 eV  F+E_penalty+E_count = -48397.30191977 eV  (n_scf = 12, accepted)
ramp step   6: up U = 2.2500 eV  F+E_penalty+E_count = -48396.94155841 eV  (n_scf = 14, accepted)
ramp step   7: up U = 3.0000 eV  F+E_penalty+E_count = -48396.59516337 eV  (n_scf = 15, accepted)
ramp step   8: up U = 3.4300 eV  F+E_penalty+E_count = -48396.40256932 eV  (n_scf = 14, accepted)

The routes to the ground state at that U, polymorph S1. Each is named for its start, which the run is free to leave. The fillings tried have the nominal charge's count of electrons, or one within an electron of it. Where none of them beat the state that the search began with, an element's lowest filling is that state's
route                          E (eV)        gap (eV)  moments (μB)
lowest of all                  -48396.40257  1.584     O |m| 0.00 to 0.10 Cu +0.74,+0.68,+0.74
each element's lowest filling  -48396.40257  1.587     O |m| 0.00 to 0.10 Cu +0.74,+0.68,+0.74
Our code's search              -48396.40257  1.584     O |m| 0.00 to 0.10 Cu +0.74,+0.68,+0.74
U-ramping                      -48396.40257  1.584     O |m| 0.00 to 0.10 Cu +0.74,+0.68,+0.74

The state that goes on, after relaxation of the cell and atoms in r²SCAN+U+D4, polymorph S1
state      atoms  volume (Å³ an atom)  space group  E (eV)        gap (eV)  moments (μB)
filling 1  25     11.638               P-1          -48398.64944  1.641     O |m| 0.00 to 0.10 Cu +0.74,+0.69,+0.74

The primitive cell to which the supercells and wavevectors below refer, and its spins, polymorph S1
a =   5.1180   0.0039   0.0114  (Å; length 5.118)
b =  -2.3765   6.0409  -0.0089  (Å; length 6.492)
c =  -1.7939  -2.6047   9.4051  (Å; length 9.923)
element  fractional position   moment (μB)
Cu       0.2880 0.3664 0.6439  +0.74
Cu       0.5001 0.0001 0.4997  +0.69
Cu       0.7124 0.6339 0.3556  +0.74

Collinear spin orders in r²SCAN+U, polymorph S1: the lowest 14 of 28, each against parallel spins in its own supercell (rows of the matrix on the primitive cell)
supercell    spins   above parallel (meV a primitive cell)  gap (eV)
200/010/001  uuuddd  -2.389                                 1.84
101/010/002  uuuddd  -2.128                                 1.80
101/011/002  uudddu  -1.716                                 1.83
110/020/001  uudddu  -1.465                                 1.83
101/010/002  uudddu  1.996                                  1.82
200/010/001  uudddu  2.101                                  1.84
100/020/001  uudddu  2.244                                  1.69
100/011/002  uudddu  2.397                                  1.63
101/010/002  uudduu  2.490                                  1.71
200/010/001  uudduu  2.576                                  1.69
100/020/001  uuuddd  2.613                                  1.77
100/011/002  uuuddd  2.622                                  1.75
100/011/002  uuudud  2.806                                  1.74
110/020/001  uuuddd  2.936                                  1.83

The order that is called the lowest from here on, polymorph S1
uuuddd in 200/010/001

Heisenberg fit, E = −Σ J s·s′ over pairs of unit spins within 7.0 Å, polymorph S1: 28 orders, rms energy 4.245 meV, rms miss of an order that is left out 0.266 meV
pair   distance (Å)  pairs a cell  J (meV)         error (meV)
Cu–Cu  3.18–3.18     2             1.733           0.031
Cu–Cu  3.70–3.70     2             -0.747          0.031
Cu–Cu  4.14–4.14     1             0.018           0.048
Cu–Cu  4.42–4.42     2             0.285           0.031
Cu–Cu  4.62–4.62     1             0.024           0.048
Cu–Cu  4.73–4.73     1             0.346           0.047
Cu–Cu  5.12–5.12     3             -0.024          0.017
Cu–Cu  6.36–6.36     1             not determined
Cu–Cu  6.49–6.49     3             0.042           0.016
Cu–Cu  6.64–6.64     5             0.001           0.014
Cu–Cu  6.71–6.71     1             not determined
Cu–Cu  6.88–6.88     2             not determined

Our DFT code, HSE06, polymorph S1, the lowest order, run in supercell 200/010/001
Crystal: 50 atoms, lattice volume = 581.891 Å³
Magnetization: 0.0000 μB (227.0000 up, 227.0000 down)
Absolute magnetization: 6.2901 μB (∫|ρ↑−ρ↓|, with the PAW one-centre terms)
E sigma→0 (E₀):  -96622.505041 eV

Our DFT code, HSE06, polymorph S1, a rival (uuu in 100/010/001), run in supercell 200/010/001
Crystal: 50 atoms, lattice volume = 581.891 Å³
Magnetization: 6.0000 μB (230.0000 up, 224.0000 down)
Absolute magnetization: 6.4323 μB (∫|ρ↑−ρ↓|, with the PAW one-centre terms)
E sigma→0 (E₀):  -96622.502533 eV

That rival above the lowest order, polymorph S1. It is the closest among the orders that fit one supercell with the lowest, kept their moments before the hybrid and differ from it in the fitted pairs' alignments. The hybrid's difference is rounded to a hundredth of a meV
functional  meV a primitive cell
r²SCAN+U    2.389
HSE06       1.250
other orders that lie below that rival in r²SCAN+U and weren't run in HSE06: 3, the nearest within 0.262 meV of the lowest

Classical Monte Carlo on the fitted couplings, without anisotropy, polymorph S1. Those that aren't determined keep the damped fit's own values. The order parameter m is the root of the spins' share in their strongest wavevector, and the other columns are the largest cell's. χ is from the net moment's mean square with nothing subtracted, so in a cell with a net moment it grows with the cell
T (K)  m, 576 spins  m, 1440 spins  m, 4608 spins  C (k_B a spin)  χ (μB/T a spin)  net moment / saturation  wavevector
1.03   0.820         0.874          0.863          0.85            0.0155           0.005                    0.5 0 0
1.36   0.777         0.848          0.854          0.88            0.0153           0.006                    0.5 0 0
1.81   0.791         0.737          0.799          1.07            0.0153           0.006                    0.5 0 0
2.24   0.750         0.620          0.741          1.02            0.0149           0.007                    0.5 0 0
2.97   0.630         0.543          0.538          1.22            0.0149           0.008                    0.5 0 0
3.95   0.555         0.461          0.527          1.19            0.0149           0.010                    0.5 0 0.125
5      0.440         0.366          0.236          1.43            0.0146           0.011                    0.5 0 0.125
6.48   0.292         0.212          0.131          1.04            0.015            0.012                    0.5 0 0.25
8.59   0.211         0.148          0.092          1.00            0.0152           0.014                    0.5 0 0.125
10.6   0.184         0.128          0.078          0.76            0.0111           0.014                    0.438 0 0.5

Peaks in that Monte Carlo, polymorph S1
spins  peak of m's variance (K)  maximum of smoothed C (K)  its height (k_B a spin)
576    3.22                      5.62                       1.31
1440   1.69                      4.88                       1.41
4608   3.21                      5                          1.33
peak of m's variance for 8 sets of couplings drawn from the fit's errors, each cooled through half as many temperatures, 576 spins (K): 2.87, 1.99, 2.07, 4.63, 4.64, 3.6, 5.16, 3.87
their standard deviation (K): 1.2
m at the lowest temperature (0.44 K), from the smallest cell to the largest: 0.949, 0.940, 0.948
the largest cell's strongest wavevector at the 30 temperatures below the peak: 0.5 0 0 at 29; 0.5 0 0.125 at 1
its highest m there: 0.950

The lowest order after its own relaxation in r²SCAN+U+D4, polymorph S1. A supercell has its own k-mesh, so this energy doesn't compare with the primitive cell's
state         atoms  volume (Å³ an atom)  space group  E (eV)        gap (eV)  moments (μB)
lowest order  50     11.636               P-1          -96797.30357  1.854     Cu +0.74,+0.68,+0.74,-0.74,-0.68,-0.74



Our DFT code, the lowest of the runs with spin–orbit coupling, polymorph S1. Fully relativistic potentials give this energy a zero of its own.
r²SCAN+U gives a shell that isn't half full too little orbital moment, in an f shell by several times, so its orbital and total moments here are unreliable
Magnetization: |M| = 0.0000 μB,  M = (-0.0000, +0.0000, +0.0000) μB
E sigma→0 (E₀):  -96756.014544 eV
--- Hubbard shell moments (per corrected site; Tr N in electrons; μ in μ_B) ---
  shell 0 (Cu): Tr N=9.2043  μ_S=(+0.3962, +0.1944, +0.5539)  μ_L=(+0.0412, +0.0114, +0.0482)  μ=(+0.4374, +0.2058, +0.6021)
  shell 1 (Cu): Tr N=9.2524  μ_S=(+0.3557, +0.1747, +0.4973)  μ_L=(+0.0155, +0.0038, +0.0206)  μ=(+0.3712, +0.1785, +0.5179)
  shell 2 (Cu): Tr N=9.2043  μ_S=(+0.3962, +0.1944, +0.5539)  μ_L=(+0.0412, +0.0113, +0.0483)  μ=(+0.4374, +0.2058, +0.6022)
  shell 3 (Cu): Tr N=9.2043  μ_S=(-0.3962, -0.1944, -0.5539)  μ_L=(-0.0412, -0.0114, -0.0482)  μ=(-0.4374, -0.2058, -0.6021)
  shell 4 (Cu): Tr N=9.2524  μ_S=(-0.3557, -0.1747, -0.4973)  μ_L=(-0.0155, -0.0038, -0.0206)  μ=(-0.3712, -0.1785, -0.5179)
  (the other shells' lines are left out)

Our DFT code, high-frequency dielectric tensor by linear response in HSE06, polymorph S1, and the hybrid's share of exact exchange
  4.434   -0.123    0.024
 -0.123    4.217   -0.000
  0.024   -0.000    4.672
3 / trace = 3 / 13.323 = 0.225
Our DFT code warned that the k-mesh looks too coarse for this response.

On the structure relaxed in r2SCAN+EpsX+D4, polymorph S1 (50 atoms, P-1, 11.448 Å³ an atom). The gaps are between the points of a coarse k-mesh, and so are upper limits
method and order                E (eV)        gap (eV)  net moment (μB)  moments (μB)
r2SCAN+EpsX+D4, lowest order    -96762.09153  4.326     0.0              Cu +0.81,+0.76,+0.81,-0.81,-0.76,-0.81
r2SCAN+EpsX+D4, parallel spins  -96762.09018  4.049     6.0              Cu +0.81,+0.76,+0.81,+0.81,+0.76,+0.81
HSE06+D4, lowest order          -96632.56571  3.189     0.0              Cu +0.78,+0.73,+0.78,-0.78,-0.73,-0.78

The lowest order's own cell after that relaxation, and its moments over 0.3 μB, polymorph S1
a =   2.3606  -6.0098   0.0018  (Å; length 6.457)
b =  -7.8202  -6.0228  -0.0205  (Å; length 9.871)
c =   1.7859   2.5819  -9.3449  (Å; length 9.858)
element  fractional position   moment (μB)
Cu       0.2773 0.3567 0.3557  +0.81
Cu       0.7500 0.2499 0.5003  +0.76
Cu       0.2226 0.1431 0.6449  +0.81
Cu       0.7773 0.8567 0.3557  -0.81
Cu       0.2500 0.7499 0.5003  -0.76
Cu       0.7226 0.6431 0.6449  -0.81

### Limits

An order is the lowest only among the collinear ones that were tried, and on the one state of the open shells that they started from. Any temperature is for classical spins with fitted couplings. For an open f shell that isn't half filled, those leave out the shell's large anisotropy, and the temperature is no prediction.

## Charges and bonding of Y2V4Cu3O16 in polymorph S1

It is one ordered structure, in space group P-1.

Bader's analysis divides space at the surfaces across which the electron density has no gradient, so that each nucleus has a basin. The basins were found in the density of all electrons, rebuilt from the projector-augmented waves, with the weights of Yu and Trinkle in critic2. The smooth valence density was then added up in them, since a grid can't resolve the cusps at the nuclei.

The cell has 25 atoms, and these vectors in Å, which fix the axes x, y and z and all fractional coordinates: a₁ = (5.1132, -0.0001, 0.0193); a₂ = (-2.3789, 6.0316, -0.0145); a₃ = (-1.7757, -2.6016, 9.3763). The density is that of r²SCAN+rVV10 in VASP at 600 eV, on a 5×4×3 mesh of k-points, and is tabulated on a grid of 90×120×180 points. A Hubbard U − J of 3.6 eV on the d shell of Cu is added, as calculated in VASP for this composition, chosen within the range tried to match HSE06's moment, and the structure is kept as it was relaxed, without a U and with the relaxation's own spins. The spins are in the lowest collinear order that was found for a cell of 25 atoms, with all parallel.

```
       N       E                     dE             d eps       ncg     rms          rms(c)
DAV:   1     0.726799698724E+04    0.72680E+04   -0.10646E+05 20166   0.307E+03
DAV:   2     0.166340240466E+04   -0.56046E+04   -0.53255E+04 21190   0.140E+03
DAV:   3     0.916815177290E+02   -0.15717E+04   -0.14747E+04 30572   0.893E+02
DAV:   4    -0.305203167212E+03   -0.39688E+03   -0.34921E+03 33846   0.539E+02
DAV:   5    -0.409063193425E+03   -0.10386E+03   -0.98338E+02 34048   0.329E+02
DAV:   6    -0.427918223792E+03   -0.18855E+02   -0.18606E+02 34032   0.143E+02    0.724E+01
DAV:   7    -0.292348849711E+03    0.13557E+03   -0.96298E+01 30432   0.171E+02    0.494E+01
DAV:   8    -0.298270909428E+03   -0.59221E+01   -0.17358E+02 32680   0.149E+02    0.525E+01
DAV:   9    -0.294350666396E+03    0.39202E+01   -0.31027E+01 32712   0.717E+01    0.466E+01
DAV:  10    -0.295301254065E+03   -0.95059E+00   -0.32344E+00 34096   0.183E+01    0.461E+01
DAV:  11    -0.285221295097E+03    0.10080E+02   -0.15957E+01 31416   0.923E+01    0.116E+01
DAV:  12    -0.285489895768E+03   -0.26860E+00   -0.43827E+00 32344   0.196E+01    0.112E+01
DAV:  13    -0.285425970675E+03    0.63925E-01   -0.65484E-01 33440   0.106E+01    0.833E+00
DAV:  14    -0.285434305545E+03   -0.83349E-02   -0.11260E-01 31904   0.403E+00    0.830E+00
DAV:  15    -0.285478917116E+03   -0.44612E-01   -0.14437E-01 32976   0.476E+00    0.748E+00
DAV:  16    -0.285469294663E+03    0.96225E-02   -0.33947E-02 29440   0.330E+00    0.722E+00
DAV:  17    -0.285593816915E+03   -0.12452E+00   -0.23250E-01 32088   0.874E+00    0.542E+00
DAV:  18    -0.285439506162E+03    0.15431E+00   -0.48554E-01 33152   0.131E+01    0.283E+00
DAV:  19    -0.285445836806E+03   -0.63306E-02   -0.16664E-01 33024   0.455E+00    0.332E+00
DAV:  20    -0.285415433952E+03    0.30403E-01   -0.87244E-02 32288   0.605E+00    0.136E+00
DAV:  21    -0.285412104865E+03    0.33291E-02   -0.33384E-02 33456   0.329E+00    0.437E-01
DAV:  22    -0.285412188550E+03   -0.83685E-04   -0.60122E-03 33456   0.135E+00    0.421E-01
DAV:  23    -0.285411708195E+03    0.48035E-03   -0.28229E-03 25960   0.155E+00    0.202E-01
DAV:  24    -0.285411828264E+03   -0.12007E-03   -0.24246E-03 32880   0.646E-01    0.811E-02
DAV:  25    -0.285411948964E+03   -0.12070E-03   -0.64035E-04 31792   0.769E-01    0.138E-01
DAV:  26    -0.285411876439E+03    0.72525E-04   -0.26401E-04 30968   0.255E-01    0.868E-02
DAV:  27    -0.285411850420E+03    0.26019E-04   -0.28321E-05 15768   0.143E-01    0.592E-02
DAV:  28    -0.285411853037E+03   -0.26169E-05   -0.11889E-04 24656   0.162E-01    0.332E-02
DAV:  29    -0.285411852129E+03    0.90770E-06   -0.31147E-05 15560   0.687E-02
   1 F= -.28541185E+03 E0= -.28541185E+03  d E =-.100900E-42  mag=     3.0000
```

This is critic2's table, with the atoms in order of atomic number. Volumes are in bohr³, each of 0.14818 Å³. The last column has the valence electrons in each basin, and the columns cp, ncp and mult, which label the sites, aren't used. Nor are Pop and Lap, the sums of the whole density and its Laplacian, which the cusps spoil.

```
* Integrated atomic properties
# Integrable properties 1 to 4
# Id   cp   ncp   Name  Z   mult     Volume            Pop             Lap          electrons
  1    1    1      O    8   --   9.38418540E+01  9.11725227E+00 -4.35687941E-02  7.12994363E+00
  2    2    2      O    8   --   7.73505278E+01  9.11382014E+00 -7.73590998E+00  7.09592973E+00
  3    3    3      O    8   --   8.94860487E+01  9.15903856E+00 -1.58211613E+00  7.16531096E+00
  4    4    4      O    8   --   8.80792451E+01  9.14864898E+00 -1.06059118E-01  7.16032650E+00
  5    5    5      O    8   --   8.57500160E+01  9.08357544E+00  3.63436569E-02  7.03561003E+00
  6    6    2      O    8   --   7.73505278E+01  9.11382014E+00 -7.73590998E+00  7.09592973E+00
  7    7    6      O    8   --   8.12427416E+01  9.08070662E+00 -6.55484465E-01  7.09227883E+00
  8    8    7      O    8   --   9.82382912E+01  8.93676531E+00 -2.42362028E+00  6.95143978E+00
  9    9    3      O    8   --   8.94860487E+01  9.15903856E+00 -1.58211613E+00  7.16531096E+00
  10   10   1      O    8   --   9.38418540E+01  9.11725227E+00 -4.35687942E-02  7.12994363E+00
  11   11   5      O    8   --   8.57500160E+01  9.08357544E+00  3.63436566E-02  7.03561003E+00
  12   12   7      O    8   --   9.82382912E+01  8.93676531E+00 -2.42362028E+00  6.95143978E+00
  13   13   8      O    8   --   8.55102582E+01  9.16418281E+00  1.29047578E+00  7.16696917E+00
  14   14   8      O    8   --   8.55102582E+01  9.16418281E+00  1.29047578E+00  7.16696917E+00
  15   15   4      O    8   --   8.80792451E+01  9.14864898E+00 -1.06059118E-01  7.16032650E+00
  16   16   6      O    8   --   8.12427416E+01  9.08070662E+00 -6.55484465E-01  7.09227883E+00
  17   17   9      V    23  --   4.90569748E+01  2.03047844E+01  1.67033445E+00  1.07504416E+01
  18   18   9      V    23  --   4.90569748E+01  2.03047844E+01  1.67033445E+00  1.07504416E+01
  19   19   10     V    23  --   4.75626874E+01  2.09347480E+01  8.67191781E-01  1.07446519E+01
  20   20   10     V    23  --   4.75626874E+01  2.09347480E+01  8.67191781E-01  1.07446519E+01
  21   21   11     Cu   29  --   6.26076249E+01  2.66572269E+01  4.00260467E-01  1.76494066E+01
  22   22   12     Cu   29  --   7.44500173E+01  4.79208938E+01  1.89381922E+01  1.77250789E+01
  23   23   11     Cu   29  --   6.26076249E+01  2.66572269E+01  4.00260467E-01  1.76494066E+01
  24   24   13     Y    39  --   8.02088380E+01  3.53554300E+01 -1.18694346E+00  8.69515250E+00
  25   25   13     Y    39  --   8.02088380E+01  3.53554300E+01 -1.18694346E+00  8.69515250E+00
------------------------------------------------------------------------------------------------
  Sum                            1.95232023E+03  4.00033253E+02  9.29278876E-12  2.27000001E+02
```

critic2 took 6.3 s, reading the grids included, with 16 threads (AMD EPYC).

The basins hold 227.000 of the cell's 227 valence electrons, and fill 289.30 of its 289.30 Å³. An atom's charge is the valence count that the calculation gives it, less the electrons N in its basin. Its radius is that of a sphere of the basin's volume.

The moments are sums of VASP's spin density in soft-edged spheres round the atoms, as large as can be without overlapping (radii Cu 0.85 Å). They miss the spin between the spheres, so they can lie below VASP's projected moments.

| Site | Atoms | Fractional position | Valence | N | Charge (e) | Volume (Å³) | Radius (Å) | Moment in a sphere (μB) |
| --- | --- | --- | --- | --- | --- | --- | --- | --- |
| Y | 2 | 0.376 0.227 0.058 | 11 | 8.695 | +2.305 | 11.89 | 1.42 | 0.00, 0.00 |
| V1 | 2 | 0.093 0.834 0.693 | 13 | 10.750 | +2.250 | 7.27 | 1.20 | +0.02, +0.02 |
| V2 | 2 | 0.833 0.299 0.820 | 13 | 10.745 | +2.255 | 7.05 | 1.19 | +0.02, +0.02 |
| Cu1 | 2 | 0.295 0.369 0.642 | 19 | 17.649 | +1.351 | 9.28 | 1.30 | +0.78, +0.78 |
| Cu2 | 1 | 0.500 0.000 0.500 | 19 | 17.725 | +1.275 | 11.03 | 1.38 | +0.72 |
| O1 | 2 | 0.703 0.328 0.286 | 6 | 7.130 | -1.130 | 13.91 | 1.49 | +0.04, +0.04 |
| O2 | 2 | 0.711 0.936 0.373 | 6 | 7.096 | -1.096 | 11.46 | 1.40 | +0.08, +0.08 |
| O3 | 2 | 0.975 0.065 0.148 | 6 | 7.165 | -1.165 | 13.26 | 1.47 | +0.01, +0.01 |
| O4 | 2 | 0.809 0.570 0.079 | 6 | 7.160 | -1.160 | 13.05 | 1.46 | +0.01, +0.01 |
| O5 | 2 | 0.845 0.174 0.655 | 6 | 7.036 | -1.036 | 12.71 | 1.45 | +0.05, +0.05 |
| O6 | 2 | 0.332 0.519 0.208 | 6 | 7.092 | -1.092 | 12.04 | 1.42 | +0.03, +0.03 |
| O7 | 2 | 0.207 0.330 0.437 | 6 | 6.951 | -0.951 | 14.56 | 1.51 | +0.03, +0.03 |
| O8 | 2 | 0.628 0.116 0.905 | 6 | 7.167 | -1.167 | 12.67 | 1.45 | 0.00, 0.00 |

For an error bar the charges were found again in r²SCAN+U with lighter settings: 500 eV, a 2×2×1 mesh, a grid of 72×90×144 points and no rVV10.

```
* Integrated atomic properties
# Integrable properties 1 to 4
# Id   cp   ncp   Name  Z   mult     Volume            Pop             Lap          electrons
  1    1    1      O    8   --   9.35766130E+01  9.09087315E+00  2.67091673E+00  7.12462093E+00
  2    2    2      O    8   --   7.72123219E+01  9.07582144E+00 -2.73278793E+01  7.09053618E+00
  3    3    3      O    8   --   8.94061693E+01  9.18103059E+00  5.09905067E+00  7.16053297E+00
  4    4    4      O    8   --   8.79344775E+01  9.14715534E+00  4.81183523E-01  7.15454646E+00
  5    5    5      O    8   --   8.55983990E+01  9.02224592E+00  4.11490487E-01  7.03042310E+00
  6    6    2      O    8   --   7.72123219E+01  9.07582144E+00 -2.73278793E+01  7.09053618E+00
  7    7    6      O    8   --   8.10366409E+01  9.14256278E+00  4.61928997E-02  7.08731064E+00
  8    8    7      O    8   --   9.83431996E+01  8.99055063E+00 -6.32531950E+00  6.94657866E+00
  9    9    3      O    8   --   8.94061693E+01  9.18103059E+00  5.09905067E+00  7.16053297E+00
  10   10   1      O    8   --   9.35766130E+01  9.09087315E+00  2.67091673E+00  7.12462093E+00
  11   11   5      O    8   --   8.55983990E+01  9.02224592E+00  4.11490487E-01  7.03042310E+00
  12   12   7      O    8   --   9.83431996E+01  8.99055063E+00 -6.32531950E+00  6.94657866E+00
  13   13   8      O    8   --   8.53175533E+01  9.14159528E+00 -6.34008193E+00  7.16196288E+00
  14   14   8      O    8   --   8.53175533E+01  9.14159528E+00 -6.34008193E+00  7.16196288E+00
  15   15   4      O    8   --   8.79344775E+01  9.14715534E+00  4.81183523E-01  7.15454646E+00
  16   16   6      O    8   --   8.10366409E+01  9.14256278E+00  4.61928996E-02  7.08731064E+00
  17   17   9      V    23  --   4.94278643E+01  2.06594860E+01  1.88788233E-01  1.07687151E+01
  18   18   9      V    23  --   4.94278643E+01  2.06594860E+01  1.88788234E-01  1.07687151E+01
  19   19   10     V    23  --   4.80362814E+01  2.58419533E+01 -4.78828239E+00  1.07642760E+01
  20   20   10     V    23  --   4.80362814E+01  2.58419533E+01 -4.78828239E+00  1.07642760E+01
  21   21   11     Cu   29  --   6.26659793E+01  2.67925865E+01  1.85693810E+00  1.76510541E+01
  22   22   12     Cu   29  --   7.44962644E+01  7.14297472E+01  6.68324466E+01  1.77267075E+01
  23   23   11     Cu   29  --   6.26659793E+01  2.67925865E+01  1.85693810E+00  1.76510541E+01
  24   24   13     Y    39  --   8.03564848E+01  3.52472038E+01  6.10779185E-01  8.69608650E+00
  25   25   13     Y    39  --   8.03564848E+01  3.52472038E+01  6.10779185E-01  8.69608650E+00
------------------------------------------------------------------------------------------------
  Sum                            1.95232023E+03  4.34095877E+02  3.24634764E-11  2.26999995E+02
```

critic2 took 2.0 s, reading the grids included, with 16 threads (AMD EPYC).

Then they were found with those settings in the hybrid HSE06, with no U.

```
       N       E                     dE             d eps       ncg     rms          rms(c)
DAV:   1    -0.247651856660E+03   -0.24765E+03   -0.38538E+00  3904   0.334E+01    0.454E+00
DAV:   2    -0.247381517395E+03    0.27034E+00   -0.55196E-01  3924   0.119E+01    0.221E+00
DAV:   3    -0.247435062105E+03   -0.53545E-01   -0.19315E-01  4080   0.674E+00    0.220E+00
DAV:   4    -0.247416193997E+03    0.18868E-01   -0.31256E-02  3740   0.344E+00    0.148E+00
DAV:   5    -0.247417822694E+03   -0.16287E-02   -0.20764E-02  3440   0.163E+00    0.981E-01
DAV:   6    -0.247416871055E+03    0.95164E-03   -0.27533E-03  2044   0.116E+00    0.711E-01
DAV:   7    -0.247416527885E+03    0.34317E-03   -0.11061E-03  1692   0.744E-01    0.526E-01
DAV:   8    -0.247416394635E+03    0.13325E-03   -0.65453E-04  1340   0.516E-01    0.396E-01
DAV:   9    -0.247416290733E+03    0.10390E-03   -0.78510E-04  1304   0.388E-01    0.302E-01
DAV:  10    -0.247416263341E+03    0.27391E-04   -0.56470E-04  1276   0.487E-01    0.230E-01
DAV:  11    -0.247416263185E+03    0.15666E-06   -0.56968E-04  1252   0.368E-01    0.177E-01
DAV:  12    -0.247416277890E+03   -0.14705E-04   -0.40939E-04  1204   0.420E-01    0.135E-01
DAV:  13    -0.247416303461E+03   -0.25571E-04   -0.39741E-04  1196   0.318E-01    0.109E-01
DAV:  14    -0.247416332525E+03   -0.29064E-04   -0.32497E-04  1196   0.370E-01
   1 F= -.24741633E+03 E0= -.24741633E+03  d E =-.290699E-19  mag=     3.0000
```

```
* Integrated atomic properties
# Integrable properties 1 to 4
# Id   cp   ncp   Name  Z   mult     Volume            Pop             Lap          electrons
  1    1    1      O    8   --   9.37257882E+01  9.11262595E+00  2.60669326E+00  7.14579721E+00
  2    2    2      O    8   --   7.72792016E+01  9.09686799E+00 -2.71644623E+01  7.11101411E+00
  3    3    3      O    8   --   8.96388324E+01  9.20587835E+00  4.63631160E+00  7.18469762E+00
  4    4    4      O    8   --   8.81138831E+01  9.17064456E+00  7.00188562E-01  7.17737626E+00
  5    5    5      O    8   --   8.56527154E+01  9.04332024E+00  3.53578007E-01  7.05070731E+00
  6    6    2      O    8   --   7.72792067E+01  9.09686761E+00 -2.71643981E+01  7.11101375E+00
  7    7    6      O    8   --   8.11868062E+01  9.16574030E+00  3.59192657E-01  7.10978529E+00
  8    8    7      O    8   --   9.85011558E+01  9.00817218E+00 -6.57734354E+00  6.96312605E+00
  9    9    3      O    8   --   8.96388258E+01  9.20587809E+00  4.63631057E+00  7.18469748E+00
  10   10   1      O    8   --   9.37257900E+01  9.11262582E+00  2.60664550E+00  7.14579705E+00
  11   11   5      O    8   --   8.56527075E+01  9.04332062E+00  3.53576105E-01  7.05070741E+00
  12   12   7      O    8   --   9.85011795E+01  9.00817245E+00 -6.57724609E+00  6.96312657E+00
  13   13   8      O    8   --   8.55325078E+01  9.16602765E+00 -5.84630251E+00  7.18566787E+00
  14   14   8      O    8   --   8.55325023E+01  9.16602720E+00 -5.84630132E+00  7.18566729E+00
  15   15   4      O    8   --   8.81139027E+01  9.17064518E+00  7.00170487E-01  7.17737666E+00
  16   16   6      O    8   --   8.11868058E+01  9.16574024E+00  3.59189694E-01  7.10978526E+00
  17   17   9      V    23  --   4.90238134E+01  2.05902130E+01 -3.22777242E-01  1.07021220E+01
  18   18   9      V    23  --   4.90238226E+01  2.05902125E+01 -3.22758010E-01  1.07021226E+01
  19   19   10     V    23  --   4.76121488E+01  2.57704769E+01 -4.80330733E+00  1.06953635E+01
  20   20   10     V    23  --   4.76121539E+01  2.57704769E+01 -4.80333129E+00  1.06953637E+01
  21   21   11     Cu   29  --   6.27245870E+01  2.67871472E+01  1.82504485E+00  1.76451294E+01
  22   22   12     Cu   29  --   7.44718564E+01  7.14197061E+01  6.75066637E+01  1.77168276E+01
  23   23   11     Cu   29  --   6.27246010E+01  2.67871471E+01  1.82503186E+00  1.76451297E+01
  24   24   13     Y    39  --   7.99327138E+01  3.52212871E+01  4.79809144E-01  8.67079658E+00
  25   25   13     Y    39  --   7.99327251E+01  3.52212829E+01  4.79821791E-01  8.67079626E+00
------------------------------------------------------------------------------------------------
  Sum                            1.95232023E+03  4.34096504E+02 -8.67805827E-11  2.26999995E+02
```

The error bar is the root of the sum of the squares of the two changes in each element's mean. It covers the settings and the choice between these two functionals, and not the choice of how to divide space.

| Element | First run (e) | Lighter settings (e) | HSE06 (e) | ± |
| --- | --- | --- | --- | --- |
| Y | +2.305 | +2.304 | +2.329 | 0.025 |
| V | +2.252 | +2.233 | +2.301 | 0.070 |
| Cu | +1.325 | +1.324 | +1.331 | 0.007 |
| O | -1.100 | -1.095 | -1.116 | 0.022 |

Hirshfeld's rule divides space otherwise. It shares the density at each point among the atoms in proportion to their free, neutral densities, and usually gives smaller charges. Here it was applied to the smooth valence density of the first run.

```
* Integrated atomic properties
# Integrable properties 1 to 4
# Id   cp   ncp   Name  Z   mult     Volume            Pop             Lap          electrons
  1    1    1      O    8   --   5.72334414E+01  8.30964676E+00 -2.09442806E+00  6.32791042E+00
  2    2    2      O    8   --   5.12304218E+01  8.33418887E+00 -1.85068154E+00  6.32727932E+00
  3    3    3      O    8   --   5.45783440E+01  8.30433612E+00 -2.39080352E+00  6.31257642E+00
  4    4    4      O    8   --   5.40909072E+01  8.29386488E+00 -2.37411064E+00  6.30770867E+00
  5    5    5      O    8   --   5.56007429E+01  8.35309351E+00 -1.80261454E+00  6.31283163E+00
  6    6    2      O    8   --   5.12304218E+01  8.33418887E+00 -1.85068154E+00  6.32727932E+00
  7    7    6      O    8   --   5.25600779E+01  8.29370466E+00 -2.08506643E+00  6.31046677E+00
  8    8    7      O    8   --   6.38724414E+01  8.29027756E+00 -1.59184218E+00  6.31083859E+00
  9    9    3      O    8   --   5.45783440E+01  8.30433612E+00 -2.39080352E+00  6.31257642E+00
  10   10   1      O    8   --   5.72334414E+01  8.30964676E+00 -2.09442806E+00  6.32791042E+00
  11   11   5      O    8   --   5.56007429E+01  8.35309351E+00 -1.80261454E+00  6.31283163E+00
  12   12   7      O    8   --   6.38724414E+01  8.29027756E+00 -1.59184218E+00  6.31083859E+00
  13   13   8      O    8   --   5.28545314E+01  8.30563196E+00 -2.40437301E+00  6.31035419E+00
  14   14   8      O    8   --   5.28545314E+01  8.30563196E+00 -2.40437301E+00  6.31035419E+00
  15   15   4      O    8   --   5.40909072E+01  8.29386488E+00 -2.37411064E+00  6.30770867E+00
  16   16   6      O    8   --   5.25600779E+01  8.29370466E+00 -2.08506643E+00  6.31046677E+00
  17   17   9      V    23  --   1.23393175E+02  2.20264425E+01  4.40800418E+00  1.24676740E+01
  18   18   9      V    23  --   1.23393175E+02  2.20264425E+01  4.40800418E+00  1.24676740E+01
  19   19   10     V    23  --   1.12109662E+02  2.26502543E+01  4.27037601E+00  1.24548392E+01
  20   20   10     V    23  --   1.12109662E+02  2.26502543E+01  4.27037601E+00  1.24548392E+01
  21   21   11     Cu   29  --   9.50487206E+01  2.74320033E+01  1.60379402E+00  1.84018339E+01
  22   22   12     Cu   29  --   1.02364349E+02  4.86470879E+01  1.25661303E+00  1.84270849E+01
  23   23   11     Cu   29  --   9.50487206E+01  2.74320033E+01  1.60379402E+00  1.84018339E+01
  24   24   13     Y    39  --   1.52405476E+02  3.70996379E+01  5.68343920E+00  1.04421451E+01
  25   25   13     Y    39  --   1.52405476E+02  3.70996379E+01  5.68343920E+00  1.04421451E+01
------------------------------------------------------------------------------------------------
  Sum                            1.95232023E+03  4.00033253E+02 -4.83456830E-10  2.27000001E+02
```

critic2 took 16.3 s, reading the grids included, with 16 threads (AMD EPYC).

| Element | Valence | Mean N | Hirshfeld charge (e) | Bader charge (e) |
| --- | --- | --- | --- | --- |
| Y | 11 | 10.442 | +0.558 | +2.305 |
| V | 13 | 12.461 | +0.539 | +2.252 |
| Cu | 19 | 18.410 | +0.590 | +1.325 |
| O | 6 | 6.315 | -0.315 | -1.100 |

The nominal charges are oxidation states that were assumed with the composition, and not calculated, so they need not be this structure's. Against them the mean Bader charges are Y +2.30 for +3 (77%), V +2.25 for +5 (45%), Cu +1.33 for +2 (66%) and O -1.10 for -2 (55%).

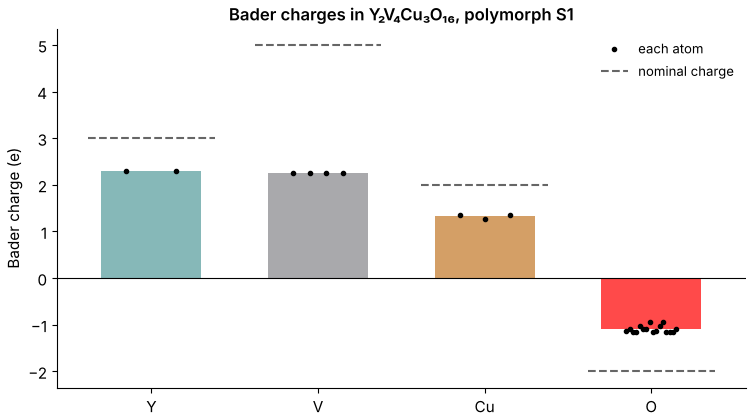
The Bader charge of each atom (dots) and each element's mean (bars), with the assumed nominal charges (dashed).

Neighbours are pairs with no third atom in the sphere that they span, and within 1.2 times either atom's nearest distance, with each distance scaled by the two covalent radii. A contact with under a fifth of the density of the densest one between the same elements is left out, as is one whose line dips twice. Along each pair's straight line the density of all electrons was interpolated, and its least value found. That lies close to the bond critical point of an unbent bond. It is low where closed shells touch, and higher where electrons are shared. Its place divides the distance into two radii.

| Pair | Distance (Å) | In the cell | Least density (e/Å³) | First radius (Å) | Second radius (Å) |
| --- | --- | --- | --- | --- | --- |
| V1–O7 | 1.654 | 2 | 1.594 | 0.84 | 0.81 |
| V2–O5 | 1.711 | 2 | 1.373 | 0.87 | 0.84 |
| V2–O6 | 1.716 | 2 | 1.339 | 0.88 | 0.84 |
| V2–O8 | 1.727 | 2 | 1.297 | 0.88 | 0.85 |
| V2–O4 | 1.727 | 2 | 1.298 | 0.88 | 0.85 |
| V1–O3 | 1.740 | 2 | 1.252 | 0.89 | 0.85 |
| V1–O1 | 1.748 | 2 | 1.217 | 0.89 | 0.86 |
| V1–O2 | 1.766 | 2 | 1.162 | 0.90 | 0.87 |
| Cu2–O2 | 1.883 | 2 | 0.709 | 0.92 | 0.96 |
| Cu2–O5 | 1.920 | 2 | 0.638 | 0.94 | 0.98 |
| Cu1–O2 | 1.945 | 2 | 0.588 | 0.93 | 1.01 |
| Cu1–O7 | 1.955 | 2 | 0.591 | 0.96 | 1.00 |
| Cu1–O1 | 1.957 | 2 | 0.575 | 0.94 | 1.02 |
| Cu1–O6 | 1.992 | 2 | 0.541 | 0.98 | 1.02 |
| Cu1–O5 | 2.219 | 2 | 0.323 | 1.09 | 1.13 |
| Y–O6 | 2.289 | 2 | 0.390 | 1.19 | 1.10 |
| Y–O8 | 2.307 | 2 | 0.375 | 1.20 | 1.11 |
| Y–O8 | 2.333 | 2 | 0.354 | 1.21 | 1.12 |
| Y–O3 | 2.341 | 2 | 0.349 | 1.22 | 1.12 |
| Y–O4 | 2.365 | 2 | 0.329 | 1.23 | 1.14 |
| Y–O1 | 2.375 | 2 | 0.326 | 1.24 | 1.14 |
| Y–O3 | 2.402 | 2 | 0.301 | 1.25 | 1.15 |
| Y–O4 | 2.438 | 2 | 0.271 | 1.27 | 1.17 |

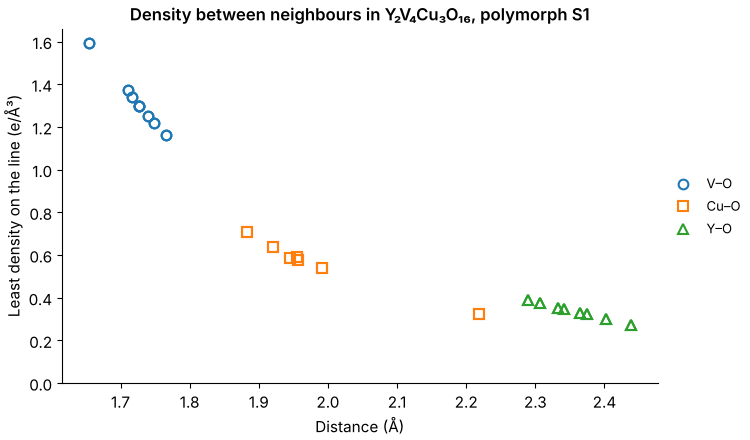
The least electron density on the straight line between each pair of neighbours, against their distance.

This is the density in e/Å³ along the densest contact of each pair of elements, against the share of the way from the first atom to the second.

| Share | V–O, 1.65 Å | Cu–O, 1.88 Å | Y–O, 2.29 Å |
| --- | --- | --- | --- |
| 0.15 | 23.2 | 37.8 | 24.1 |
| 0.20 | 12.9 | 20.2 | 6.83 |
| 0.25 | 9.7 | 9.1 | 3.91 |
| 0.30 | 6.5 | 4.02 | 2.49 |
| 0.35 | 4.08 | 1.9 | 1.47 |
| 0.40 | 2.62 | 1.06 | 0.849 |
| 0.45 | 1.88 | 0.758 | 0.523 |
| 0.50 | 1.61 | 0.715 | 0.399 |
| 0.55 | 1.67 | 0.838 | 0.413 |
| 0.60 | 1.99 | 1.12 | 0.544 |
| 0.65 | 2.56 | 1.6 | 0.827 |
| 0.70 | 3.42 | 2.35 | 1.35 |
| 0.75 | 4.58 | 3.45 | 2.25 |
| 0.80 | 5.98 | 4.95 | 3.71 |
| 0.85 | 8.15 | 6.85 | 5.76 |

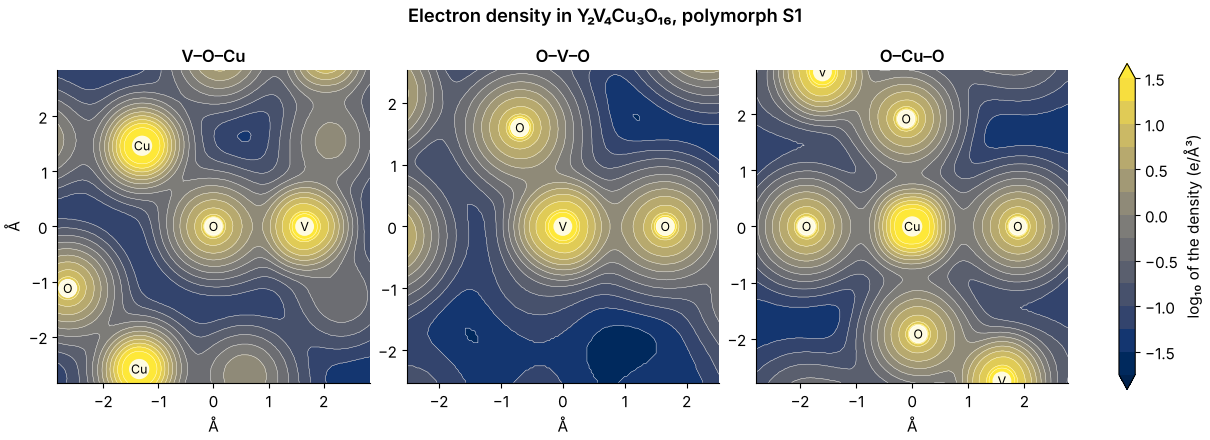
The density of all electrons in planes through V–O–Cu, O–V–O and O–Cu–O, with contours a quarter of a decade apart. Atoms within 0.35 Å of a plane are labelled.

The electron localisation function, ELF, is near 1 where electrons pair, 0.5 in a uniform gas, and near 0 between closed shells. It was found from the smooth valence orbitals, as the mean of the two spins', on a grid of 32×40×60 points, so it is only qualitative near a nucleus, and means nothing inside the cores. These are its values along the same lines.

| Share | V–O | Cu–O | Y–O |
| --- | --- | --- | --- |
| 0.25 | 0.72 | 0.45 | 0.72 |
| 0.30 | 0.70 | 0.31 | 0.70 |
| 0.35 | 0.60 | 0.19 | 0.62 |
| 0.40 | 0.45 | 0.11 | 0.45 |
| 0.45 | 0.32 | 0.10 | 0.24 |
| 0.50 | 0.32 | 0.22 | 0.14 |
| 0.55 | 0.47 | 0.47 | 0.21 |
| 0.60 | 0.66 | 0.71 | 0.47 |
| 0.65 | 0.77 | 0.83 | 0.74 |
| 0.70 | 0.79 | 0.84 | 0.85 |
| 0.75 | 0.75 | 0.81 | 0.86 |

| Pair | Mean ELF where the density is least |
| --- | --- |
| V–O | 0.32 |
| Cu–O | 0.14 |
| Y–O | 0.13 |

Its maxima above 0.6 that lie over 0.45 Å from every nucleus mark bonding pairs, lone pairs, or the closed outer shell of an anion or a cation. One this close to a heavy atom can lie inside its core. In a void with almost no density the function is unreliable. Those over 0.5 Å beyond the nearest atom's covalent radius aren't listed. This is the highest beside each site.

| Nearest site | ELF | Fractional position | Distance (Å) | Next nearest | Its distance (Å) |
| --- | --- | --- | --- | --- | --- |
| O7 | 0.86 | 0.312 0.400 0.433 | 0.58 | V1 | 2.06 |
| O1 | 0.86 | 0.406 0.725 0.767 | 0.63 | Y | 1.79 |
| O2 | 0.86 | 0.625 0.900 0.317 | 0.59 | V1 | 1.83 |
| O6 | 0.86 | 0.344 0.450 0.167 | 0.58 | Y | 1.72 |
| O5 | 0.86 | 0.094 0.875 0.367 | 0.56 | Cu1 | 2.01 |
| O3 | 0.86 | 0.906 0.900 0.867 | 0.62 | Y | 1.74 |
| O4 | 0.86 | 0.719 0.475 0.067 | 0.59 | Y | 1.87 |
| O8 | 0.85 | 0.375 0.975 0.100 | 0.57 | Y | 1.75 |
| V2 | 0.83 | 0.844 0.350 0.867 | 0.50 | O4 | 1.61 |
| V1 | 0.83 | 0.188 0.875 0.733 | 0.51 | O1 | 1.61 |
| Y | 0.74 | 0.250 0.200 0.033 | 0.59 | O3 | 2.01 |

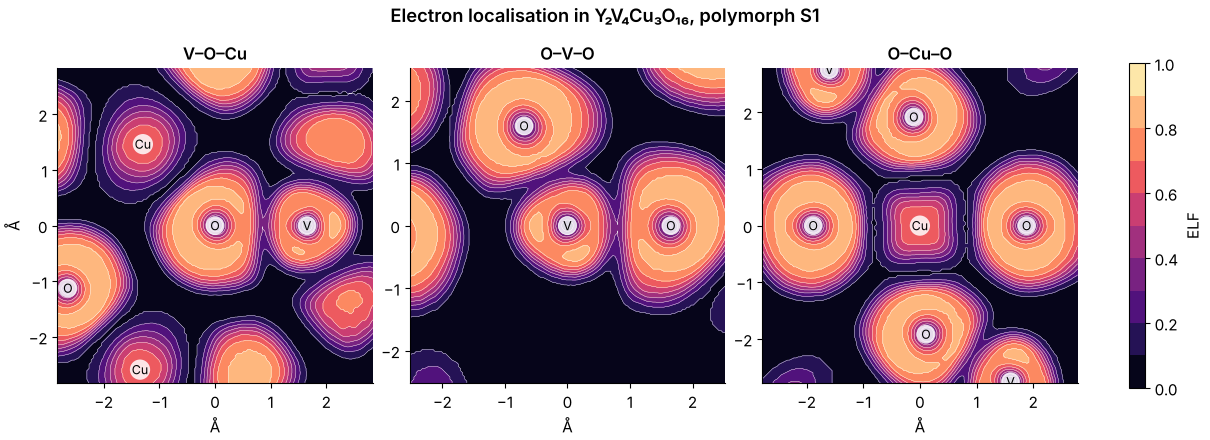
The electron localisation function of the valence electrons in planes through V–O–Cu, O–V–O and O–Cu–O. Atoms within 0.35 Å of a plane are labelled, and values inside their cores mean nothing. Any specks or ragged edges where the density is low are numerical noise.

VASP averages an electron's electrostatic energy in the smooth density over a small sphere round each nucleus. Between atoms of one element, a lower energy tends to bind the core electrons more tightly. It isn't a core level, which also feels exchange and correlation, and the true shape of the atom's own shells inside its sphere. So calculated core levels can split by more or less. These are VASP's values in eV, with the atoms in order of atomic number.

```
 average (electrostatic) potential at core
       1-119.4903       2-119.6711       3-119.2410       4-119.4366       5-119.5990
       6-119.6711       7-119.5697       8-119.5422       9-119.2410      10-119.4903
      11-119.5990      12-119.5422      13-119.4180      14-119.4180      15-119.4366
      16-119.5697      17-103.3638      18-103.3638      19-103.4769      20-103.4769
      21 -98.3907      22 -98.3181      23 -98.3907      24 -38.9405      25 -38.9405
```

| Site | Energy at the core (eV) | Below the element's mean (eV) | Madelung potential of the Bader charges (V) | Of the nominal charges (V) |
| --- | --- | --- | --- | --- |
| Y | -38.941 | 0.00 | -21.60 | -30.96 |
| V1 | -103.364 | -0.06 | -26.27 | -54.33 |
| V2 | -103.477 | +0.06 | -26.03 | -52.95 |
| Cu1 | -98.391 | +0.02 | -17.12 | -28.47 |
| Cu2 | -98.318 | -0.05 | -16.23 | -27.16 |
| O1 | -119.490 | -0.01 | +14.13 | +25.61 |
| O2 | -119.671 | +0.18 | +13.78 | +26.24 |
| O3 | -119.241 | -0.25 | +14.88 | +26.67 |
| O4 | -119.437 | -0.06 | +15.24 | +27.59 |
| O5 | -119.599 | +0.10 | +12.92 | +26.27 |
| O6 | -119.570 | +0.07 | +14.19 | +26.50 |
| O7 | -119.542 | +0.05 | +11.23 | +23.45 |
| O8 | -119.418 | -0.08 | +15.49 | +27.81 |

The Madelung potentials are Ewald sums over point charges at the other nuclei. A higher one binds electrons more tightly, but it leaves out the atom's own charge and the shapes of its neighbours, so it need not follow small shifts. Their energy, E = ½ Σ qV, is -12.99 eV per atom with the Bader charges and -45.35 with the nominal ones.

## Thermal expansion and heat capacity of polymorph S1

The phonons here are calculated in the learned interatomic potential that was used for the structure search.

A harmonic crystal doesn't expand. A real one does because its frequencies change with strain, so that straining it can lower the phonons' free energy at the cost of some elastic energy. Two routes are taken. The first expands to first order about the static structure, which gives every direction. The second finds the least of the free energy over several volumes, which also gives the bulk modulus against temperature, but it keeps the static shape of the cell at each volume. Neither includes the change of frequency that the phonons' own amplitudes bring.

### Polymorph S1

The structure (P-1, 25 atoms) was taken from DFT and relaxed again in the learned potential, since phonons need a structure at rest in the forces that are used. Its volume went from 11.572 to 11.639 Å³ per atom, a change of 0.6%, and the furthest that an atom moved within the cell was 0.111 Å. The conventional cell is then a = 5.115, b = 6.501 and c = 9.924 Å, with α = 100.2°, β = 100.5° and γ = 111.5°.

The force constants come from moving each of the 25 atoms of the primitive cell by ±0.02 Å along three axes, in a supercell of 3575 atoms whose shortest repeat is 36.5 Å. On a mesh of 12×10×6 wave vectors, which avoids Γ, the frequencies reach 28.78 THz and average 11.57 THz. The lowest is 0.37 THz, so none is imaginary.

The mesh's modes are spread as follows, per atom of the crystal. Each mode is divided among the elements by their shares of its kinetic energy.

| Frequency (THz) | All | O | V | Cu | Y |
| --- | --- | --- | --- | --- | --- |
| 0.00 to 0.96 | 0.0030 | 0.0009 | 0.0007 | 0.0007 | 0.0006 |
| 0.96 to 1.92 | 0.0276 | 0.0075 | 0.0057 | 0.0092 | 0.0051 |
| 1.92 to 2.88 | 0.1166 | 0.0241 | 0.0164 | 0.0632 | 0.0128 |
| 2.88 to 3.84 | 0.1678 | 0.0489 | 0.0256 | 0.0579 | 0.0354 |
| 3.84 to 4.80 | 0.2406 | 0.0829 | 0.0446 | 0.0618 | 0.0513 |
| 4.80 to 5.76 | 0.2198 | 0.0891 | 0.0471 | 0.0364 | 0.0472 |
| 5.76 to 6.72 | 0.2191 | 0.1110 | 0.0422 | 0.0300 | 0.0359 |
| 6.72 to 7.68 | 0.2071 | 0.1218 | 0.0372 | 0.0223 | 0.0258 |
| 7.68 to 8.64 | 0.1592 | 0.1042 | 0.0245 | 0.0210 | 0.0095 |
| 8.64 to 9.59 | 0.1734 | 0.1245 | 0.0236 | 0.0195 | 0.0058 |
| 9.59 to 10.55 | 0.1394 | 0.1017 | 0.0235 | 0.0111 | 0.0031 |
| 10.55 to 11.51 | 0.1236 | 0.1041 | 0.0118 | 0.0057 | 0.0020 |
| 11.51 to 12.47 | 0.1596 | 0.1448 | 0.0096 | 0.0033 | 0.0019 |
| 12.47 to 13.43 | 0.1659 | 0.1517 | 0.0096 | 0.0032 | 0.0014 |
| 13.43 to 14.39 | 0.0946 | 0.0867 | 0.0051 | 0.0019 | 0.0009 |
| 14.39 to 15.35 | 0.0618 | 0.0539 | 0.0031 | 0.0046 | 0.0002 |
| 15.35 to 16.31 | 0.0132 | 0.0122 | 0.0004 | 0.0006 | 0.0000 |
| 16.31 to 17.27 | 0.0437 | 0.0398 | 0.0007 | 0.0031 | 0.0000 |
| 17.27 to 18.23 | 0.0242 | 0.0209 | 0.0002 | 0.0031 | 0.0000 |
| 20.15 to 21.11 | 0.0121 | 0.0087 | 0.0034 | 0.0000 | 0.0000 |
| 21.11 to 22.07 | 0.1037 | 0.0723 | 0.0311 | 0.0001 | 0.0001 |
| 22.07 to 23.03 | 0.1264 | 0.0877 | 0.0383 | 0.0003 | 0.0002 |
| 23.03 to 23.99 | 0.0868 | 0.0678 | 0.0186 | 0.0003 | 0.0001 |
| 23.99 to 24.95 | 0.0721 | 0.0575 | 0.0142 | 0.0002 | 0.0001 |
| 24.95 to 25.91 | 0.1150 | 0.1018 | 0.0126 | 0.0003 | 0.0003 |
| 25.91 to 26.87 | 0.0409 | 0.0315 | 0.0092 | 0.0001 | 0.0001 |
| 26.87 to 27.83 | 0.0337 | 0.0255 | 0.0080 | 0.0000 | 0.0000 |
| 27.83 to 28.78 | 0.0493 | 0.0364 | 0.0128 | 0.0001 | 0.0000 |

#### Heat capacity and entropy

With x = hν/kT, a mode adds k·x²eˣ/(eˣ − 1)² to the heat capacity, k[x/(eˣ − 1) − ln(1 − e⁻ˣ)] to the entropy, and hν/2 + kT ln(1 − e⁻ˣ) to the free energy. These are averaged over the mesh, and given per atom. The mean square frequency is 189.66 THz², which corresponds to a Debye temperature of (h/k)·√(5⟨ν²⟩/3) = 853 K.

| T (K) | Free energy (meV) | Energy (meV) | Entropy (k) | Cv (k) | Cv (J/(g K)) |
| --- | --- | --- | --- | --- | --- |
| 0 | 71.80 | 71.80 | 0.0000 | 0.0000 | 0.0000 |
| 30 | 71.78 | 71.87 | 0.0318 | 0.0972 | 0.0244 |
| 40 | 71.74 | 71.99 | 0.0730 | 0.1981 | 0.0497 |
| 50 | 71.65 | 72.21 | 0.1298 | 0.3182 | 0.0799 |
| 75 | 71.18 | 73.24 | 0.3197 | 0.6404 | 0.1607 |
| 100 | 70.25 | 74.96 | 0.5461 | 0.9419 | 0.2364 |
| 125 | 68.82 | 77.27 | 0.7851 | 1.2028 | 0.3019 |
| 150 | 66.87 | 80.11 | 1.0245 | 1.4239 | 0.3574 |
| 200 | 61.45 | 87.03 | 1.4843 | 1.7719 | 0.4447 |
| 250 | 54.13 | 95.25 | 1.9088 | 2.0297 | 0.5094 |
| 300 | 45.05 | 104.43 | 2.2968 | 2.2235 | 0.5581 |
| 350 | 34.38 | 114.34 | 2.6511 | 2.3705 | 0.5950 |
| 400 | 22.25 | 124.81 | 2.9753 | 2.4829 | 0.6232 |
| 450 | 8.78 | 135.70 | 3.2730 | 2.5698 | 0.6450 |
| 500 | −5.92 | 146.93 | 3.5474 | 2.6377 | 0.6620 |
| 600 | −38.65 | 170.11 | 4.0376 | 2.7346 | 0.6863 |
| 700 | −75.32 | 193.96 | 4.4642 | 2.7984 | 0.7023 |
| 800 | −115.45 | 218.28 | 4.8409 | 2.8421 | 0.7133 |
| 900 | −158.64 | 242.91 | 5.1776 | 2.8733 | 0.7211 |
| 1000 | −204.59 | 267.77 | 5.4815 | 2.8962 | 0.7269 |

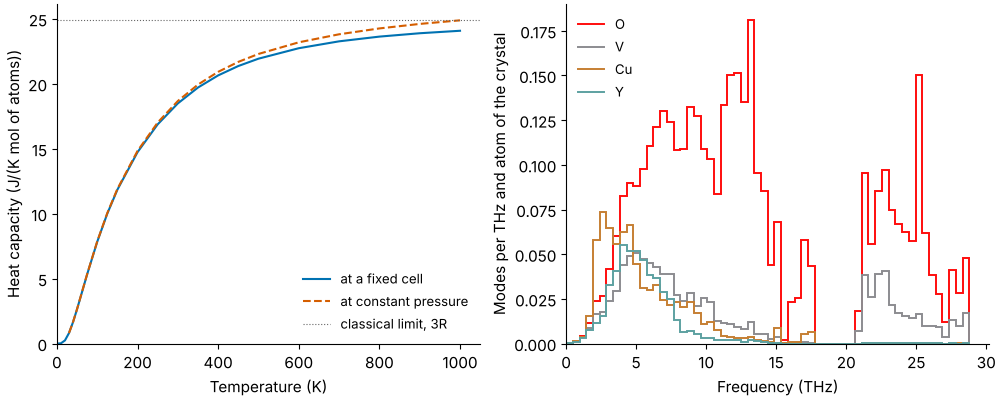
The lattice's heat capacity in S1 (left), and the density of the phonons from which it comes, divided among the elements by their shares of each mode's kinetic energy (right).

#### Stiffness

The cell was strained by ±0.6% in each of the six Voigt directions, with shears as engineering strains, and its atoms were relaxed each time. x, y and z are the Cartesian axes in which the conventional cell's unit vectors are a = (1.000, 0.000, 0.000), b = (−0.366, 0.931, 0.000), c = (−0.183, −0.262, 0.948). Stresses are in GPa, and positive in tension.

| Strain | xx | yy | zz | yz | xz | xy | Energy (meV/atom) | Largest shift (Å) |
| --- | --- | --- | --- | --- | --- | --- | --- | --- |
| +xx | 1.192 | 0.460 | 0.607 | 0.017 | −0.175 | −0.045 | 0.263 | 0.018 |
| −xx | −1.224 | −0.473 | −0.627 | −0.022 | 0.180 | 0.036 | 0.268 | 0.018 |
| +yy | 0.454 | 1.134 | 0.525 | 0.044 | −0.014 | −0.116 | 0.250 | 0.010 |
| −yy | −0.476 | −1.183 | −0.556 | −0.043 | 0.017 | 0.108 | 0.258 | 0.010 |
| +zz | 0.611 | 0.534 | 1.389 | 0.066 | 0.053 | −0.044 | 0.306 | 0.007 |
| −zz | −0.624 | −0.549 | −1.434 | −0.070 | −0.049 | 0.043 | 0.313 | 0.008 |
| +yz | 0.020 | 0.046 | 0.068 | 0.284 | −0.039 | 0.012 | 0.064 | 0.010 |
| −yz | −0.020 | −0.043 | −0.069 | −0.281 | 0.037 | −0.011 | 0.063 | 0.010 |
| +xz | −0.179 | −0.015 | 0.052 | −0.041 | 0.287 | 0.003 | 0.063 | 0.016 |
| −xz | 0.176 | 0.017 | −0.049 | 0.036 | −0.291 | −0.004 | 0.063 | 0.014 |
| +xy | −0.038 | −0.107 | −0.044 | 0.010 | 0.005 | 0.310 | 0.070 | 0.004 |
| −xy | 0.040 | 0.115 | 0.042 | −0.012 | −0.004 | −0.314 | 0.070 | 0.004 |

Each column of the stiffness is the difference between two such stresses over 0.012. So C₁₁ = (1.192 − (−1.224))/0.012 = 201.3 GPa. Making the matrix symmetric and giving it the relaxed structure's symmetry changes no entry by more than 0.2 GPa.

| C (GPa) | xx | yy | zz | yz | xz | xy |
| --- | --- | --- | --- | --- | --- | --- |
| xx | 201.3 | 77.6 | 102.9 | 3.3 | −29.6 | −6.6 |
| yy | 77.6 | 193.1 | 90.2 | 7.4 | −2.6 | −18.6 |
| zz | 102.9 | 90.2 | 235.3 | 11.3 | 8.5 | −7.2 |
| yz | 3.3 | 7.4 | 11.3 | 47.1 | −6.4 | 1.9 |
| xz | −29.6 | −2.6 | 8.5 | −6.4 | 48.2 | 0.6 |
| xy | −6.6 | −18.6 | −7.2 | 1.9 | 0.6 | 52.0 |

Its least eigenvalue is 33.1 GPa, so it resists every strain. Its inverse is the compliance S, and one over the sum of S's upper left nine entries is the static bulk modulus under even pressure, 122.5 GPa.

#### Grüneisen parameters

The force constants were calculated again in each of the twelve strained cells. A mode with eigenvector e and angular frequency ω then has γᵢ = −⟨e|∂D/∂εᵢ|e⟩/(2ω²) = −∂ln ω/∂εᵢ, where D is the dynamical matrix, and its volume parameter is the mean of γ along x, y and z. The optical modes at Γ are these. Modes within 0.005 THz share their mean. No separate long-range electric term is added to the phonons, so the splitting of longitudinal from transverse optical modes is missing at Γ and rough near it.

| Mode | THz | Mostly | γ xx | γ yy | γ zz | γ volume |
| --- | --- | --- | --- | --- | --- | --- |
| 4 | 2.24 | Cu 72% | 7.39 | 0.50 | 1.05 | 2.98 |
| 5 | 2.66 | Cu 78% | 4.84 | 1.48 | 3.04 | 3.12 |
| 6 | 3.20 | O 36% | −0.94 | 0.02 | −0.29 | −0.40 |
| 7 | 3.25 | Cu 38% | −0.19 | 0.54 | 0.31 | 0.22 |
| 8 | 3.54 | O 38% | 0.56 | 1.32 | 2.57 | 1.48 |
| 9 | 3.62 | Cu 45% | 1.63 | 0.94 | 0.20 | 0.92 |
| 10 | 3.94 | O 49% | 0.20 | −0.35 | −1.10 | −0.42 |
| 11 | 4.36 | O 37% | −0.01 | 0.91 | −0.18 | 0.24 |
| 12 | 4.47 | Cu 54% | 1.76 | −0.95 | 1.04 | 0.62 |
| 13 | 4.60 | Y 58% | 0.59 | 0.83 | 0.64 | 0.69 |
| 14 | 4.82 | V 37% | 1.26 | 1.26 | 1.17 | 1.23 |
| 15 | 5.01 | O 42% | 0.77 | 0.92 | 0.02 | 0.57 |
| 16 | 5.20 | O 48% | 1.43 | 1.97 | 1.34 | 1.58 |
| 17 | 5.21 | O 32% | 0.53 | 0.56 | 1.84 | 0.98 |
| 18 | 5.38 | Y 59% | 0.77 | 1.01 | 1.85 | 1.21 |
| 19 | 5.70 | O 45% | 2.83 | 1.14 | 2.68 | 2.22 |
| 20 | 5.82 | O 62% | −0.65 | 0.79 | 0.92 | 0.35 |
| 21 | 5.97 | O 57% | 0.21 | 1.14 | 0.57 | 0.64 |
| 22 | 6.08 | O 44% | 0.72 | 0.21 | 0.94 | 0.62 |
| 23 | 6.46 | Y 53% | 1.28 | 0.97 | 0.94 | 1.06 |
| 24 | 6.51 | O 50% | 0.46 | 0.03 | 1.78 | 0.76 |
| 25 | 6.55 | O 46% | 1.05 | 0.97 | 1.11 | 1.04 |
| 26 | 6.77 | O 52% | 0.55 | 0.67 | 1.51 | 0.91 |
| 27 | 6.78 | O 78% | 0.89 | 1.00 | 1.21 | 1.03 |
| 28 | 7.31 | O 52% | −0.09 | 0.93 | 1.28 | 0.71 |
| 29 | 7.42 | O 72% | 0.47 | 1.18 | 2.72 | 1.46 |
| 30 | 7.65 | O 65% | 0.48 | 1.23 | 1.41 | 1.04 |
| 31 | 7.92 | O 60% | 0.87 | 0.65 | 1.57 | 1.03 |
| 32 | 8.06 | O 55% | 1.01 | 1.24 | 1.01 | 1.09 |
| 33 | 8.17 | O 73% | 0.16 | 0.31 | 0.99 | 0.49 |
| 34 | 8.64 | O 80% | 0.87 | −0.22 | 0.61 | 0.42 |
| 35 | 8.77 | O 77% | 0.92 | 0.76 | 1.14 | 0.94 |
| 36 | 8.85 | O 60% | 1.09 | 1.67 | 1.65 | 1.47 |
| 37 | 8.96 | O 69% | 1.15 | 0.61 | 0.38 | 0.71 |
| 38 | 9.10 | O 88% | 0.82 | 0.71 | 0.80 | 0.78 |
| 39 | 9.55 | O 64% | 1.28 | 1.00 | 1.40 | 1.23 |
| 40 | 9.97 | O 78% | 1.49 | 1.11 | 1.47 | 1.36 |
| 41 | 10.12 | O 73% | 0.89 | 0.49 | 1.16 | 0.85 |
| 42 | 10.50 | O 73% | 0.75 | 1.09 | 0.90 | 0.92 |
| 43 | 10.69 | O 80% | 0.78 | 0.73 | 1.24 | 0.92 |
| 44 | 10.85 | O 95% | 0.55 | 0.00 | 1.07 | 0.54 |
| 45 | 11.15 | O 83% | 0.66 | 0.92 | 0.83 | 0.80 |
| 46 | 11.52 | O 84% | 0.74 | 0.91 | 1.66 | 1.10 |
| 47 | 11.60 | O 85% | 1.05 | 1.25 | 1.18 | 1.16 |
| 48 | 12.20 | O 90% | 0.73 | 0.96 | 0.86 | 0.85 |
| 49 | 12.27 | O 93% | 1.02 | 1.28 | 0.74 | 1.01 |
| 50 | 12.73 | O 92% | 0.35 | 1.11 | 0.86 | 0.77 |
| 51 | 12.89 | O 81% | 0.61 | 0.75 | 0.96 | 0.77 |
| 52 | 13.04 | O 95% | 1.32 | 1.44 | 1.35 | 1.37 |
| 53 | 13.28 | O 93% | 0.65 | 0.87 | 1.20 | 0.90 |
| 54 | 13.64 | O 93% | 0.68 | 0.94 | 1.41 | 1.01 |
| 55 | 13.80 | O 93% | 1.08 | 0.56 | 1.25 | 0.96 |
| 56 | 14.57 | O 95% | 1.18 | 1.60 | 1.28 | 1.35 |
| 57 | 15.04 | O 83% | 1.44 | 0.47 | 1.94 | 1.28 |
| 58 | 17.08 | O 96% | 1.58 | 1.37 | 0.85 | 1.27 |
| 59 | 17.53 | O 86% | 1.84 | 1.46 | 0.96 | 1.42 |
| 60 | 21.12 | O 72% | 0.87 | 1.02 | 0.99 | 0.96 |
| 61 | 21.21 | O 72% | 0.80 | 1.04 | 0.95 | 0.93 |
| 62 | 21.84 | O 66% | 1.00 | 0.62 | 1.08 | 0.90 |
| 63 | 22.06 | O 67% | 0.92 | 0.91 | 0.99 | 0.94 |
| 64 | 22.53 | O 68% | 0.63 | 0.46 | 0.80 | 0.63 |
| 65 | 22.74 | O 65% | 0.64 | 0.84 | 0.80 | 0.76 |
| 66 | 22.90 | O 70% | 0.88 | 0.45 | 0.88 | 0.74 |
| 67 | 23.34 | O 78% | 0.74 | 0.67 | 0.90 | 0.77 |
| 68 | 23.37 | O 86% | 0.74 | 0.75 | 0.84 | 0.78 |
| 69 | 24.28 | O 71% | 0.72 | 0.63 | 0.75 | 0.70 |
| 70 | 24.28 | O 87% | 0.67 | 0.82 | 0.76 | 0.75 |
| 71 | 25.33 | O 94% | 0.79 | 0.66 | 0.57 | 0.68 |
| 72 | 25.33 | O 96% | 0.58 | 0.67 | 0.66 | 0.64 |
| 73 | 26.00 | O 80% | 0.63 | 0.46 | 0.76 | 0.62 |
| 74 | 27.59 | O 76% | 0.15 | −0.11 | 0.60 | 0.21 |
| 75 | 28.32 | O 73% | 0.38 | 0.17 | 0.60 | 0.38 |

Over the whole mesh, with the branches numbered by frequency at each wave vector:

| Branch | Range (THz) | Mean γ | Its standard deviation | Heat capacity at 300 K (k) | Mostly |
| --- | --- | --- | --- | --- | --- |
| 1 | 0.37 to 2.59 | 2.60 | 1.78 | 0.992 | Cu 49% |
| 2 | 0.48 to 2.78 | 1.77 | 1.49 | 0.990 | Cu 47% |
| 3 | 0.85 to 3.08 | 1.11 | 1.06 | 0.987 | Cu 50% |
| 4 | 2.14 to 3.27 | 1.13 | 0.98 | 0.984 | Cu 50% |
| 5 | 2.60 to 3.61 | 0.81 | 0.84 | 0.980 | Cu 39% |
| 6 | 2.87 to 3.69 | 0.61 | 0.60 | 0.977 | Cu 36% |
| 7 | 3.01 to 3.88 | 0.60 | 0.50 | 0.974 | Cu 31% |
| 8 | 3.43 to 4.06 | 0.55 | 0.41 | 0.970 | O 33% |
| 9 | 3.62 to 4.22 | 0.50 | 0.39 | 0.967 | O 35% |
| 10 | 3.83 to 4.36 | 0.58 | 0.38 | 0.965 | O 34% |
| 11 | 4.02 to 4.47 | 0.60 | 0.36 | 0.962 | O 34% |
| 12 | 4.19 to 4.64 | 0.68 | 0.26 | 0.959 | O 36% |
| 13 | 4.34 to 4.85 | 0.71 | 0.26 | 0.957 | O 34% |
| 14 | 4.50 to 4.96 | 0.81 | 0.32 | 0.953 | O 35% |
| 15 | 4.65 to 5.11 | 0.90 | 0.38 | 0.950 | O 38% |
| 16 | 4.76 to 5.29 | 0.89 | 0.38 | 0.947 | O 38% |
| 17 | 5.05 to 5.52 | 0.95 | 0.40 | 0.943 | O 38% |
| 18 | 5.16 to 5.69 | 1.11 | 0.42 | 0.940 | O 41% |
| 19 | 5.38 to 5.82 | 1.06 | 0.40 | 0.936 | O 46% |
| 20 | 5.53 to 5.97 | 1.03 | 0.43 | 0.932 | O 49% |
| 21 | 5.76 to 6.18 | 1.00 | 0.36 | 0.928 | O 48% |
| 22 | 5.95 to 6.37 | 0.98 | 0.33 | 0.923 | O 50% |
| 23 | 6.12 to 6.55 | 0.99 | 0.30 | 0.919 | O 51% |
| 24 | 6.23 to 6.68 | 1.01 | 0.36 | 0.915 | O 51% |
| 25 | 6.43 to 6.86 | 0.92 | 0.32 | 0.911 | O 55% |
| 26 | 6.61 to 6.97 | 0.82 | 0.28 | 0.907 | O 57% |
| 27 | 6.76 to 7.22 | 0.88 | 0.27 | 0.902 | O 59% |
| 28 | 6.92 to 7.44 | 0.93 | 0.28 | 0.897 | O 60% |
| 29 | 7.11 to 7.65 | 0.96 | 0.28 | 0.892 | O 60% |
| 30 | 7.26 to 7.83 | 0.91 | 0.27 | 0.887 | O 59% |
| 31 | 7.51 to 8.07 | 0.98 | 0.23 | 0.880 | O 59% |
| 32 | 7.75 to 8.25 | 1.00 | 0.32 | 0.873 | O 65% |
| 33 | 8.04 to 8.49 | 1.11 | 0.34 | 0.867 | O 67% |
| 34 | 8.21 to 8.73 | 1.05 | 0.31 | 0.860 | O 69% |
| 35 | 8.54 to 8.95 | 1.11 | 0.31 | 0.852 | O 69% |
| 36 | 8.70 to 9.13 | 1.01 | 0.29 | 0.846 | O 69% |
| 37 | 8.92 to 9.37 | 1.04 | 0.17 | 0.838 | O 71% |
| 38 | 9.07 to 9.66 | 0.91 | 0.21 | 0.833 | O 77% |
| 39 | 9.37 to 9.92 | 0.90 | 0.19 | 0.823 | O 73% |
| 40 | 9.61 to 10.15 | 1.00 | 0.22 | 0.815 | O 73% |
| 41 | 9.90 to 10.40 | 0.88 | 0.21 | 0.806 | O 75% |
| 42 | 10.21 to 10.73 | 0.87 | 0.22 | 0.796 | O 71% |
| 43 | 10.45 to 11.02 | 0.84 | 0.21 | 0.785 | O 78% |
| 44 | 10.81 to 11.47 | 0.78 | 0.23 | 0.772 | O 88% |
| 45 | 11.12 to 11.72 | 0.81 | 0.21 | 0.763 | O 89% |
| 46 | 11.36 to 11.92 | 0.95 | 0.19 | 0.755 | O 91% |
| 47 | 11.58 to 12.09 | 0.91 | 0.14 | 0.748 | O 90% |
| 48 | 11.96 to 12.47 | 0.99 | 0.11 | 0.736 | O 92% |
| 49 | 12.13 to 12.60 | 0.99 | 0.13 | 0.729 | O 91% |
| 50 | 12.37 to 12.93 | 0.98 | 0.09 | 0.718 | O 92% |
| 51 | 12.70 to 13.18 | 1.01 | 0.13 | 0.709 | O 92% |
| 52 | 12.89 to 13.32 | 1.05 | 0.11 | 0.703 | O 91% |
| 53 | 13.12 to 13.46 | 0.95 | 0.08 | 0.695 | O 91% |
| 54 | 13.32 to 13.77 | 1.03 | 0.09 | 0.686 | O 92% |
| 55 | 13.60 to 14.30 | 1.11 | 0.09 | 0.670 | O 92% |
| 56 | 14.06 to 14.80 | 1.05 | 0.13 | 0.653 | O 92% |
| 57 | 15.01 to 15.40 | 1.24 | 0.04 | 0.626 | O 84% |
| 58 | 15.97 to 17.06 | 1.33 | 0.03 | 0.574 | O 94% |
| 59 | 17.13 to 17.58 | 1.50 | 0.04 | 0.547 | O 86% |
| 60 | 20.97 to 21.37 | 0.90 | 0.02 | 0.416 | O 71% |
| 61 | 21.14 to 21.71 | 0.92 | 0.04 | 0.408 | O 71% |
| 62 | 21.67 to 22.23 | 0.90 | 0.04 | 0.391 | O 67% |
| 63 | 21.93 to 22.75 | 0.82 | 0.08 | 0.381 | O 68% |
| 64 | 22.26 to 22.89 | 0.75 | 0.06 | 0.373 | O 69% |
| 65 | 22.38 to 23.12 | 0.75 | 0.05 | 0.365 | O 71% |
| 66 | 22.85 to 23.44 | 0.72 | 0.05 | 0.354 | O 77% |
| 67 | 23.31 to 23.98 | 0.73 | 0.04 | 0.341 | O 79% |
| 68 | 23.43 to 24.58 | 0.73 | 0.05 | 0.328 | O 80% |
| 69 | 24.17 to 25.14 | 0.68 | 0.05 | 0.313 | O 79% |
| 70 | 24.31 to 25.25 | 0.64 | 0.04 | 0.303 | O 88% |
| 71 | 25.17 to 25.57 | 0.64 | 0.03 | 0.296 | O 90% |
| 72 | 25.34 to 26.17 | 0.68 | 0.03 | 0.287 | O 87% |
| 73 | 25.84 to 27.11 | 0.60 | 0.04 | 0.269 | O 76% |
| 74 | 27.23 to 28.18 | 0.30 | 0.04 | 0.241 | O 76% |
| 75 | 28.16 to 28.78 | 0.36 | 0.02 | 0.224 | O 74% |

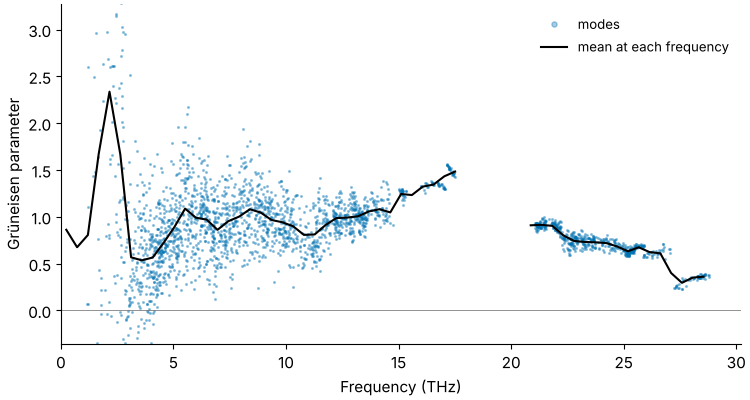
The volume Grüneisen parameters of 2,500 modes of S1 picked at random from the mesh, of which 25 lie outside the plot. A positive one softens as the crystal swells. Modes with a negative one hold 1.8% of the heat capacity at 300 K.

#### Expansion to first order

Warming at a fixed cell builds up a thermal pressure, positive in compression, whose slope with temperature is Σ c·γᵢ/V over the modes, where c is a mode's heat capacity. Letting the cell yield turns that into α = S·Σ c·γ/V. At 300 K, Cv = 2.2235 k per atom and V = 11.639 Å³ per atom, so Cv/V = 2.6375 MPa/K.

| Direction | γ, weighted by heat capacity | Thermal pressure's slope (MPa/K) | α (10⁻⁶/K) |
| --- | --- | --- | --- |
| xx | 0.982 | 2.590 | 13.70 |
| yy | 0.816 | 2.153 | 5.49 |
| zz | 1.050 | 2.768 | 2.49 |
| yz | 0.178 | 0.470 | 10.88 |
| xz | 0.327 | 0.863 | 27.49 |
| xy | 0.150 | 0.396 | 10.95 |

The first three add up to a volume coefficient of 21.7×10⁻⁶/K, and the shears are engineering strains. The tensor's principal values are −7.0, 2.9, 25.8×10⁻⁶/K. Zero-point motion alone swells the static cell by 0.66% in volume. The heat capacity at constant pressure adds T·V·α·C·α, which is 0.0221 k per atom at 300 K.

| T (K) | γ = αBV/Cv | α along a (10⁻⁶/K) | along b | along c | α volume | Volume over the static one (%) | Cp (J/(K mol of atoms)) |
| --- | --- | --- | --- | --- | --- | --- | --- |
| 30 | 1.987 | 3.52 | −0.14 | −3.93 | 1.87 | 0.658 | 0.809 |
| 40 | 1.661 | 5.34 | −0.20 | −5.73 | 3.19 | 0.660 | 1.650 |
| 50 | 1.464 | 6.69 | −0.22 | −6.80 | 4.51 | 0.664 | 2.651 |
| 75 | 1.238 | 8.80 | −0.06 | −7.58 | 7.68 | 0.680 | 5.340 |
| 100 | 1.149 | 10.04 | 0.28 | −7.29 | 10.48 | 0.702 | 7.859 |
| 125 | 1.104 | 10.93 | 0.69 | −6.77 | 12.86 | 0.732 | 10.043 |
| 150 | 1.077 | 11.60 | 1.10 | −6.23 | 14.86 | 0.766 | 11.898 |
| 200 | 1.044 | 12.58 | 1.83 | −5.27 | 17.92 | 0.849 | 14.830 |
| 250 | 1.023 | 13.24 | 2.41 | −4.49 | 20.10 | 0.944 | 17.015 |
| 300 | 1.007 | 13.69 | 2.86 | −3.87 | 21.68 | 1.049 | 18.671 |
| 350 | 0.995 | 14.01 | 3.21 | −3.39 | 22.84 | 1.160 | 19.938 |
| 400 | 0.986 | 14.25 | 3.47 | −3.01 | 23.70 | 1.277 | 20.918 |
| 450 | 0.979 | 14.43 | 3.67 | −2.72 | 24.36 | 1.397 | 21.685 |
| 500 | 0.973 | 14.57 | 3.83 | −2.49 | 24.87 | 1.520 | 22.295 |
| 600 | 0.966 | 14.76 | 4.05 | −2.16 | 25.58 | 1.773 | 23.191 |
| 700 | 0.961 | 14.89 | 4.19 | −1.95 | 26.05 | 2.031 | 23.809 |
| 800 | 0.958 | 14.97 | 4.29 | −1.80 | 26.36 | 2.293 | 24.261 |
| 900 | 0.955 | 15.03 | 4.37 | −1.69 | 26.59 | 2.558 | 24.607 |
| 1000 | 0.954 | 15.07 | 4.42 | −1.61 | 26.75 | 2.825 | 24.884 |

Under 30 K the mesh is too coarse for the few modes that count.

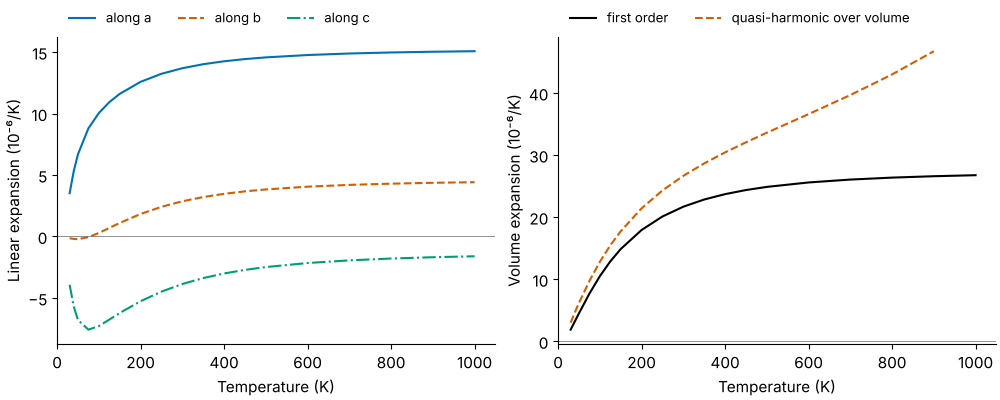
The coefficients of thermal expansion of S1, along the conventional cell's axes to first order (left) and of its volume (right). The quasi-harmonic curve ends where its least free energy leaves the volumes in the fit, or at 1,000 K.

#### The quasi-harmonic approximation over volume

At each of these volumes the cell's shape and the atoms were relaxed in the static potential, and the phonons were calculated again. Energies are in meV per atom, the static one being measured from the static minimum.

| Change (%) | Volume (Å³/atom) | Static energy | Static pressure (GPa) | Lowest mode (THz) | Mean (THz) | Phonons' free energy at 0 K | 300 K | 600 K | 900 K | In the fit |
| --- | --- | --- | --- | --- | --- | --- | --- | --- | --- | --- |
| −3.5 | 11.232 | 5.85 | 4.753 | 0.39 | 11.907 | 73.87 | 48.14 | −33.54 | −151.30 | yes |
| −2.0 | 11.407 | 1.86 | 2.605 | 0.38 | 11.763 | 72.97 | 46.84 | −35.68 | −154.37 | yes |
| −1.0 | 11.523 | 0.46 | 1.266 | 0.38 | 11.666 | 72.37 | 45.92 | −37.20 | −156.56 | yes |
| 0.0 | 11.639 | 0.00 | 0.000 | 0.38 | 11.575 | 71.80 | 45.05 | −38.65 | −158.64 | yes |
| 1.0 | 11.756 | 0.44 | −1.183 | 0.36 | 11.482 | 71.23 | 44.12 | −40.25 | −160.94 | yes |
| 2.0 | 11.872 | 1.70 | −2.289 | 0.35 | 11.393 | 70.68 | 43.17 | −41.86 | −163.29 | yes |
| 3.5 | 12.047 | 5.02 | −3.770 | 0.32 | 11.257 | 69.83 | 41.55 | −44.73 | −167.47 | yes |
| 5.0 | 12.221 | 9.60 | −4.663 | 0.30 | 11.216 | 69.58 | 40.87 | −45.99 | −169.33 | no |
| 7.0 | 12.454 | 16.87 | −4.960 | 0.26i | 11.194 | 69.44 | 40.55 | −46.60 | −170.24 | no |
| 9.5 | 12.745 | 24.63 | −3.955 | 0.07i | 11.294 | 70.07 | 41.62 | −44.85 | −167.74 | no |

Modes that are imaginary or under 0.1 THz are left out of the sums, and take their entropy with them. So the fit uses the longest run of volumes round the static one in which a real lowest mode keeps a third of its frequency, the share that is left out changes by under 0.05%, the cell relaxed, and the results lie on smooth curves.

The static energy is fitted by a third-order Birch–Murnaghan curve, which gives the calculated pressures within 0.04 GPa, and the phonons' free energy by a parabola, which misses it at 300 K by at most 0.056 meV per atom. Their sum F is least at the equilibrium volume. There B = V·∂²F/∂V², α = (∂s/∂V)/B with s the entropy, and Cp = Cv + T·V·B·α².

| T (K) | Volume (Å³/atom) | B (GPa) | α volume (10⁻⁶/K) | The same to first order | Cp (J/(K mol of atoms)) |
| --- | --- | --- | --- | --- | --- |
| 0 | 11.7163 | 118.4 | 0.0 | 0.0 | 0.000 |
| 50 | 11.7177 | 117.9 | 6.2 | 4.5 | 2.688 |
| 75 | 11.7199 | 117.4 | 9.7 | 7.7 | 5.385 |
| 100 | 11.7232 | 116.7 | 12.8 | 10.5 | 7.909 |
| 125 | 11.7275 | 115.9 | 15.5 | 12.9 | 10.095 |
| 150 | 11.7324 | 115.0 | 17.7 | 14.9 | 11.951 |
| 200 | 11.7438 | 113.3 | 21.4 | 17.9 | 14.883 |
| 250 | 11.7572 | 111.5 | 24.3 | 20.1 | 17.070 |
| 300 | 11.7723 | 109.6 | 26.7 | 21.7 | 18.730 |
| 350 | 11.7886 | 107.6 | 28.7 | 22.8 | 20.003 |
| 400 | 11.8061 | 105.7 | 30.4 | 23.7 | 20.993 |
| 450 | 11.8244 | 103.6 | 32.1 | 24.4 | 21.775 |
| 500 | 11.8440 | 101.6 | 33.6 | 24.9 | 22.404 |
| 600 | 11.8855 | 97.4 | 36.6 | 25.6 | 23.355 |
| 700 | 11.9310 | 93.0 | 39.7 | 26.0 | 24.056 |
| 800 | 11.9803 | 88.5 | 43.0 | 26.4 | 24.624 |
| 900 | 12.0342 | 83.9 | 46.7 | 26.6 | 25.130 |

By 1000 K the least free energy has left the volumes in the fit, and no value is given.

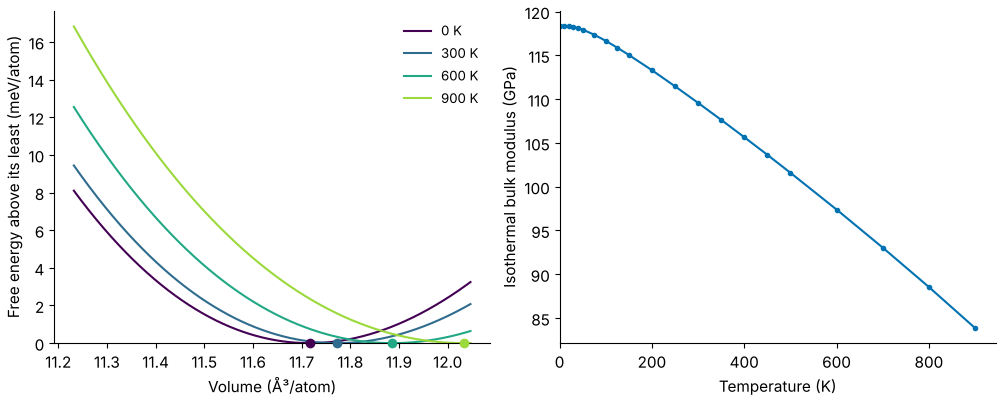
The fitted quasi-harmonic free energy of S1 against volume, each curve measured from its own lowest value, with a dot on each minimum that lies inside the range (left). The bulk modulus is the curvature at the minimum (right).

#### Error bars

The first-order calculation was repeated with a supercell of 1550 atoms, a mesh of 8×6×4 and strains of ±1.0%. Its lowest mode is 0.57 THz. At 300 K the two runs give the following.

| Run | α along a (10⁻⁶/K) | along b | along c | α volume | γ = αBV/Cv | Static B (GPa) | Cp (J/(K mol of atoms)) | Entropy (J/(K mol of atoms)) |
| --- | --- | --- | --- | --- | --- | --- | --- | --- |
| Main | 13.69 | 2.86 | −3.87 | 21.68 | 1.01 | 122.46 | 18.67 | 19.10 |
| Repeated | 14.00 | 2.22 | −3.60 | 21.18 | 0.98 | 122.38 | 18.67 | 19.10 |

The fit over volume was repeated without an outer volume.

| Fit | B (GPa) | α volume (10⁻⁶/K) |
| --- | --- | --- |
| All volumes | 109.58 | 26.65 |
| Without the smallest | 107.76 | 27.09 |
| Without the largest | 113.50 | 24.03 |

| Value | Source | Arithmetic | Change |
| --- | --- | --- | --- |
| Volume expansion, first order (10⁻⁶/K) | supercell, mesh and strain | 21.18 − 21.68 | −0.50 |
| Volume expansion, first order (10⁻⁶/K) | the two theories | 26.65 − 21.68 | 4.97 |
| Volume expansion, quasi-harmonic over volume (10⁻⁶/K) | the two theories | 21.68 − 26.65 | −4.97 |
| Volume expansion, quasi-harmonic over volume (10⁻⁶/K) | the fit's range | 24.03 − 26.65 | −2.62 |
| Grüneisen parameter, αBV/Cv | supercell, mesh and strain | 0.98 − 1.01 | −0.03 |
| Grüneisen parameter, αBV/Cv | the two theories | 4.97 × 0.0464, which is BV/Cv in 10⁶ K | 0.23 |
| Cp (J/(K mol of atoms)) | supercell, mesh and strain | 18.67 − 18.67 | 0.00 |
| Cp (J/(K mol of atoms)) | the expansion's bar | 2 × 5.00/35.58 × 0.18, which is Cp − Cv; 35.58 is the sum of the principal expansions without their signs | 0.05 |
| Vibrational entropy (J/(K mol of atoms)) | supercell, mesh and strain | 19.10 − 19.10 | 0.00 |
| Static bulk modulus (GPa) | supercell, mesh and strain | 122.38 − 122.46 | −0.08 |
| Bulk modulus, quasi-harmonic over volume (GPa) | the fit's range | 113.50 − 109.58 | 3.92 |

A value's bar is the root of the sum of the squares of its changes, and at least one in the last place that is printed.

### The polymorph's values

| At 300 K | Value | Error bar | The bar covers |
| --- | --- | --- | --- |
| Volume expansion, first order (10⁻⁶/K) | 21.7 | ±5.0 | supercell, mesh and strain; the two theories |
| Volume expansion, quasi-harmonic over volume (10⁻⁶/K) | 26.7 | ±5.6 | the two theories; the fit's range |
| Grüneisen parameter, αBV/Cv | 1.01 | ±0.23 | supercell, mesh and strain; the two theories |
| Cp (J/(K mol of atoms)) | 18.67 | ±0.05 | supercell, mesh and strain; the expansion's bar |
| Vibrational entropy (J/(K mol of atoms)) | 19.10 | ±0.01 | supercell, mesh and strain |
| Static bulk modulus (GPa) | 122.5 | ±0.1 | supercell, mesh and strain |
| Bulk modulus, quasi-harmonic over volume (GPa) | 109.6 | ±3.9 | the fit's range |
| Cp (J/(g K)) | 0.564 | ±0.002 | supercell, mesh and strain; the expansion's bar |
| Debye temperature of the hot limit, from the mean square frequency (K) | 853 | not calculated | nothing |

The linear expansion of S1 at 300 K, to first order and in 10⁻⁶/K, is:

| Run | Along a | Along b | Along c | Least principal value | Middle | Greatest |
| --- | --- | --- | --- | --- | --- | --- |
| Main | 13.7 | 2.9 | −3.9 | −7.0 | 2.9 | 25.8 |
| Repeated with other settings | 14.0 | 2.2 | −3.6 | −6.6 | 2.2 | 25.6 |

As a test, six supercells were drawn from the harmonic phonons' own distribution of displacements, with zero-point motion. This is the rms force that the harmonic constants miss in them, as a share of the whole, at the first of 100, 300 and 600 K where it passes 40%. The test's supercell is smaller than the phonons', and has harmonic constants of its own. A large share need not shift an element's mean frequency much.

| T (K) | All atoms of S1 | O | V | Cu | Y |
| --- | --- | --- | --- | --- | --- |
| 300 | 22% | 21% | 19% | 40% | 24% |

No bar covers anharmonicity beyond the quasi-harmonic level or the functional's error. The potential has no spins, so magnetic order, its heat capacity and its coupling to the lattice are left out. For Cu in S1 40% of the rms force isn't harmonic at 300 K, so that element's motion is rough from there. No separate long-range electric term is added to the phonons, so the splitting of longitudinal from transverse optical modes is missing at Γ and rough near it. Values above room temperature assume that the phase survives.

The route over volume fits a parabola to the phonons' free energy and entropy. On the same volumes, other polynomials give:

| T (K) | Fit | Volume expansion (10⁻⁶/K) | Bulk modulus (GPa) |
| --- | --- | --- | --- |
| 600 | Parabola, as above | 36.6 | 97.4 |
| 600 | Cubic | 42.8 | 85.0 |
| 600 | Quartic | 44.7 | 79.6 |

So these quasi-harmonic values hang on the fit's order, which no bar covers. The higher orders also follow the noise more, so they don't replace the parabola's.

## Thermal conductivity of the lattice of polymorph S1

The phonons here are calculated in the learned interatomic potential that was used for the structure search.

Phonons carry heat in two ways. Each mode travels as a particle until it is scattered, which gives κ = Σ c·v·v·τ/V from its heat capacity c, group velocity v and lifetime τ. Where branches lie closer together than their widths, heat also passes between them like a wave. That second part, the coherence, comes from the terms of the Green–Kubo formula that join two different branches at one wave vector, each weighted by a Lorentzian of their difference in frequency with the sum of their widths. It is negligible in simple crystals, but its share grows with temperature, and it can dominate in large or soft cells. Both need the modes' widths, and so the cubic part of the energy.

### Polymorph S1

The structure (25 atoms in the primitive cell) is at rest in the potential, and its harmonic constants come from a supercell of 3575 atoms.

#### How anharmonic it is

Six supercells were drawn at each temperature from the harmonic phonons' own distribution of displacements, with zero-point motion and without modes under 0.3 THz. The measure is the rms of the force that the harmonic constants miss, over the rms of the whole force. The test's supercell is smaller than the phonons', and has harmonic constants of its own. Perturbation theory is taken here to be rough where that passes 0.4.

| T (K) | All atoms | O | V | Cu | Y |
| --- | --- | --- | --- | --- | --- |
| 100 | 0.181 | 0.176 | 0.175 | 0.282 | 0.170 |
| 300 | 0.222 | 0.214 | 0.187 | 0.405 | 0.239 |
| 600 | 0.337 | 0.335 | 0.252 | 0.566 | 0.315 |

#### Third-order force constants

Each atom of the primitive cell was moved by ±0.03 Å along each axis, together with each atom within 4.97 Å of it, in a supercell of 150 atoms. That took 39,060 supercells. From the force F on a third atom, Φ = −[F(+,+) − F(+,−) − F(−,+) + F(−,−)]/(4h²), where h is the step. The constants were kept for the 22,567 ordered sets of three atoms, the first in the primitive cell, that all lie within that range of one another. They should not depend on the order of the three, and averaging over the orders changed them by 0.51%. They should also sum to zero over any one atom, since moving the whole crystal costs nothing. The cut-off breaks that rule slightly, and restoring it changed them by 1.25%.

#### Widths

A mode decays into two others, or merges with one, at a rate given by the golden rule, and its width is that rate over 2π. The sum runs over a mesh of 252 wave vectors, of which 127 are distinct, with tetrahedra for the conservation of energy. Natural isotopes add a width that doesn't depend on temperature. Widths here are full widths in THz, and a lifetime is τ = 1/(2π × width). These are the optical modes at Γ. The rule fails for a mode that is wider than its frequency, and overstates the isotopes' width in a flat branch. No separate long-range electric term is added to the phonons, so the splitting of longitudinal from transverse optical modes is missing at Γ and rough near it.

| Mode | THz | Width at 100 K | 300 K | 600 K | From isotopes | Lifetime at 300 K (ps) |
| --- | --- | --- | --- | --- | --- | --- |
| 4 | 2.24 | 0.1098 | 0.4161 | 0.8568 | 0.0007 | 0.382 |
| 5 | 2.66 | 0.1232 | 0.4758 | 0.9811 | 0.0009 | 0.334 |
| 6 | 3.20 | 0.0155 | 0.0713 | 0.1510 | 0.0002 | 2.23 |
| 7 | 3.25 | 0.0112 | 0.0513 | 0.1087 | 0.0004 | 3.08 |
| 8 | 3.54 | 0.0520 | 0.1934 | 0.3990 | 0.0003 | 0.821 |
| 9 | 3.62 | 0.0388 | 0.1589 | 0.3324 | 0.0004 | 0.999 |
| 10 | 3.94 | 0.0094 | 0.0453 | 0.0973 | 0.0001 | 3.50 |
| 11 | 4.36 | 0.0120 | 0.0536 | 0.1138 | 0.0004 | 2.94 |
| 12 | 4.47 | 0.3985 | 1.1708 | 2.3450 | 0.0013 | 0.136 |
| 13 | 4.60 | 0.0119 | 0.0581 | 0.1248 | 0.0000 | 2.74 |
| 14 | 4.82 | 0.1199 | 0.3696 | 0.7472 | 0.0004 | 0.430 |
| 15 | 5.01 | 0.0191 | 0.0883 | 0.1877 | 0.0005 | 1.79 |
| 16 | 5.20 | 0.0368 | 0.1510 | 0.3180 | 0.0001 | 1.05 |
| 17 | 5.21 | 0.0290 | 0.1162 | 0.2440 | 0.0002 | 1.37 |
| 18 | 5.38 | 0.0505 | 0.1918 | 0.3993 | 0.0001 | 0.829 |
| 19 | 5.70 | 0.2295 | 0.7004 | 1.4169 | 0.0005 | 0.227 |
| 20 | 5.82 | 0.0445 | 0.1816 | 0.3817 | 0.0003 | 0.875 |
| 21 | 5.97 | 0.0546 | 0.2107 | 0.4458 | 0.0002 | 0.755 |
| 22 | 6.08 | 0.0346 | 0.1304 | 0.2721 | 0.0003 | 1.22 |
| 23 | 6.46 | 0.0258 | 0.1098 | 0.2335 | 0.0003 | 1.45 |
| 24 | 6.51 | 0.1040 | 0.3741 | 0.7753 | 0.0004 | 0.425 |
| 25 | 6.55 | 0.0462 | 0.1732 | 0.3602 | 0.0002 | 0.918 |
| 26 | 6.77 | 0.0582 | 0.2202 | 0.4605 | 0.0004 | 0.721 |
| 27 | 6.78 | 0.0368 | 0.1568 | 0.3338 | 0.0005 | 1.01 |
| 28 | 7.31 | 0.0389 | 0.1444 | 0.3025 | 0.0004 | 1.10 |
| 29 | 7.42 | 0.0822 | 0.2761 | 0.5678 | 0.0004 | 0.576 |
| 30 | 7.65 | 0.0566 | 0.2195 | 0.4622 | 0.0002 | 0.724 |
| 31 | 7.92 | 0.0662 | 0.2143 | 0.4411 | 0.0003 | 0.741 |
| 32 | 8.06 | 0.1024 | 0.3263 | 0.6727 | 0.0004 | 0.487 |
| 33 | 8.17 | 0.0441 | 0.1463 | 0.3039 | 0.0011 | 1.08 |
| 34 | 8.64 | 0.0743 | 0.2514 | 0.5283 | 0.0004 | 0.632 |
| 35 | 8.77 | 0.0592 | 0.1840 | 0.3823 | 0.0009 | 0.860 |
| 36 | 8.85 | 0.1050 | 0.3352 | 0.6942 | 0.0004 | 0.474 |
| 37 | 8.96 | 0.0708 | 0.2085 | 0.4253 | 0.0009 | 0.760 |
| 38 | 9.10 | 0.0817 | 0.2487 | 0.5150 | 0.0006 | 0.639 |
| 39 | 9.55 | 0.1056 | 0.3106 | 0.6391 | 0.0008 | 0.511 |
| 40 | 9.97 | 0.1206 | 0.3115 | 0.6250 | 0.0008 | 0.510 |
| 41 | 10.12 | 0.0729 | 0.2110 | 0.4367 | 0.0017 | 0.748 |
| 42 | 10.50 | 0.1292 | 0.3733 | 0.7682 | 0.0005 | 0.426 |
| 43 | 10.69 | 0.1689 | 0.4317 | 0.8677 | 0.0004 | 0.368 |
| 44 | 10.85 | 0.1147 | 0.2943 | 0.5952 | 0.0005 | 0.540 |
| 45 | 11.15 | 0.1056 | 0.2656 | 0.5306 | 0.0009 | 0.597 |
| 46 | 11.52 | 0.1331 | 0.3207 | 0.6421 | 0.0014 | 0.494 |
| 47 | 11.60 | 0.1326 | 0.3299 | 0.6730 | 0.0010 | 0.481 |
| 48 | 12.20 | 0.1529 | 0.3646 | 0.7361 | 0.0014 | 0.435 |
| 49 | 12.27 | 0.1274 | 0.3041 | 0.6169 | 0.0016 | 0.521 |
| 50 | 12.73 | 0.1291 | 0.3126 | 0.6441 | 0.0010 | 0.507 |
| 51 | 12.89 | 0.1521 | 0.3627 | 0.7355 | 0.0015 | 0.437 |
| 52 | 13.04 | 0.1381 | 0.3412 | 0.6979 | 0.0031 | 0.462 |
| 53 | 13.28 | 0.1713 | 0.3900 | 0.7873 | 0.0041 | 0.404 |
| 54 | 13.64 | 0.1873 | 0.4081 | 0.8088 | 0.0010 | 0.389 |
| 55 | 13.80 | 0.1614 | 0.3894 | 0.7878 | 0.0003 | 0.408 |
| 56 | 14.57 | 0.2274 | 0.4860 | 0.9548 | 0.0016 | 0.326 |
| 57 | 15.04 | 0.2059 | 0.4840 | 0.9624 | 0.0021 | 0.327 |
| 58 | 17.08 | 0.2197 | 0.4565 | 0.8767 | 0.0000 | 0.349 |
| 59 | 17.53 | 0.2478 | 0.5087 | 0.9662 | 0.0050 | 0.310 |
| 60 | 21.12 | 0.1798 | 0.3197 | 0.5890 | 0.0102 | 0.482 |
| 61 | 21.21 | 0.1567 | 0.3020 | 0.5685 | 0.0085 | 0.513 |
| 62 | 21.84 | 0.1625 | 0.2669 | 0.4826 | 0.0026 | 0.591 |
| 63 | 22.06 | 0.1603 | 0.2729 | 0.4981 | 0.0036 | 0.576 |
| 64 | 22.53 | 0.2010 | 0.4090 | 0.7791 | 0.0055 | 0.384 |
| 65 | 22.74 | 0.1616 | 0.2686 | 0.4849 | 0.0050 | 0.582 |
| 66 | 22.90 | 0.1430 | 0.2586 | 0.4784 | 0.0027 | 0.609 |
| 67 | 23.34 | 0.2239 | 0.3791 | 0.6845 | 0.0025 | 0.417 |
| 68 | 23.37 | 0.1974 | 0.3278 | 0.5892 | 0.0019 | 0.483 |
| 69 | 24.28 | 0.1799 | 0.3040 | 0.5449 | 0.0013 | 0.521 |
| 70 | 24.28 | 0.2169 | 0.3550 | 0.6294 | 0.0022 | 0.446 |
| 71 | 25.33 | 0.2791 | 0.4129 | 0.7073 | 0.0162 | 0.371 |
| 72 | 25.33 | 0.2963 | 0.4662 | 0.8131 | 0.0157 | 0.330 |
| 73 | 26.00 | 0.2606 | 0.4038 | 0.7006 | 0.0021 | 0.392 |
| 74 | 27.59 | 0.0458 | 0.0758 | 0.1327 | 0.0159 | 1.74 |
| 75 | 28.32 | 0.0879 | 0.1309 | 0.2216 | 0.0248 | 1.02 |

Over the whole mesh at 300 K, with the branches numbered by frequency and the means weighted by heat capacity:

| Branch | Mean THz | Heat capacity (kJ/(m³ K)) | Mean speed (km/s) | Mean width (THz) | Particle conductivity (mW/(m K)) |
| --- | --- | --- | --- | --- | --- |
| 1 | 1.88 | 46.9 | 1.700 | 0.2735 | 196.6 |
| 2 | 2.12 | 46.8 | 1.787 | 0.2047 | 426.5 |
| 3 | 2.51 | 46.6 | 1.607 | 0.1469 | 235.6 |
| 4 | 2.77 | 46.7 | 1.239 | 0.1521 | 59.3 |
| 5 | 3.09 | 46.5 | 1.233 | 0.1173 | 71.0 |
| 6 | 3.31 | 46.4 | 0.964 | 0.1056 | 36.4 |
| 7 | 3.52 | 46.2 | 1.094 | 0.1131 | 43.1 |
| 8 | 3.77 | 46.0 | 1.020 | 0.1309 | 31.0 |
| 9 | 3.94 | 45.9 | 0.910 | 0.1438 | 19.4 |
| 10 | 4.11 | 45.8 | 0.792 | 0.1645 | 15.0 |
| 11 | 4.28 | 45.6 | 0.882 | 0.1974 | 15.2 |
| 12 | 4.42 | 45.5 | 0.814 | 0.2416 | 10.4 |
| 13 | 4.57 | 45.4 | 0.779 | 0.2533 | 10.6 |
| 14 | 4.74 | 45.2 | 0.818 | 0.2743 | 10.9 |
| 15 | 4.90 | 45.1 | 0.897 | 0.2562 | 12.8 |
| 16 | 5.06 | 44.9 | 0.835 | 0.2140 | 11.8 |
| 17 | 5.25 | 44.8 | 0.731 | 0.1643 | 10.0 |
| 18 | 5.42 | 44.6 | 0.882 | 0.1925 | 13.2 |
| 19 | 5.61 | 44.4 | 0.822 | 0.2062 | 11.8 |
| 20 | 5.77 | 44.2 | 0.788 | 0.2313 | 10.3 |
| 21 | 5.96 | 44.0 | 0.860 | 0.2171 | 10.7 |
| 22 | 6.14 | 43.8 | 0.819 | 0.2046 | 10.0 |
| 23 | 6.32 | 43.6 | 0.777 | 0.2186 | 8.5 |
| 24 | 6.47 | 43.4 | 0.734 | 0.2251 | 7.2 |
| 25 | 6.65 | 43.2 | 0.774 | 0.2139 | 8.1 |
| 26 | 6.81 | 43.0 | 0.677 | 0.1951 | 6.9 |
| 27 | 6.99 | 42.8 | 0.817 | 0.1910 | 9.3 |
| 28 | 7.19 | 42.5 | 0.799 | 0.2045 | 9.1 |
| 29 | 7.37 | 42.3 | 0.728 | 0.1979 | 7.6 |
| 30 | 7.55 | 42.1 | 0.817 | 0.2273 | 7.9 |
| 31 | 7.78 | 41.8 | 0.845 | 0.2311 | 8.4 |
| 32 | 8.03 | 41.4 | 0.774 | 0.2510 | 6.9 |
| 33 | 8.24 | 41.1 | 0.749 | 0.2914 | 6.2 |
| 34 | 8.47 | 40.8 | 0.819 | 0.2900 | 6.6 |
| 35 | 8.74 | 40.4 | 0.736 | 0.3116 | 5.3 |
| 36 | 8.95 | 40.1 | 0.706 | 0.2810 | 5.1 |
| 37 | 9.17 | 39.8 | 0.715 | 0.2543 | 5.3 |
| 38 | 9.35 | 39.5 | 0.671 | 0.2535 | 5.5 |
| 39 | 9.64 | 39.1 | 0.845 | 0.2637 | 6.7 |
| 40 | 9.90 | 38.7 | 0.874 | 0.2800 | 7.0 |
| 41 | 10.16 | 38.2 | 0.789 | 0.2624 | 6.5 |
| 42 | 10.45 | 37.8 | 0.754 | 0.2721 | 5.6 |
| 43 | 10.79 | 37.2 | 0.732 | 0.2758 | 4.7 |
| 44 | 11.17 | 36.6 | 0.680 | 0.3120 | 3.5 |
| 45 | 11.40 | 36.2 | 0.772 | 0.2669 | 5.1 |
| 46 | 11.65 | 35.8 | 0.757 | 0.3152 | 4.1 |
| 47 | 11.84 | 35.5 | 0.798 | 0.3077 | 4.4 |
| 48 | 12.17 | 34.9 | 0.716 | 0.3546 | 3.3 |
| 49 | 12.37 | 34.6 | 0.632 | 0.3606 | 2.4 |
| 50 | 12.67 | 34.1 | 0.753 | 0.3705 | 3.1 |
| 51 | 12.93 | 33.6 | 0.614 | 0.3690 | 2.1 |
| 52 | 13.09 | 33.3 | 0.583 | 0.3698 | 1.9 |
| 53 | 13.30 | 33.0 | 0.463 | 0.4133 | 1.1 |
| 54 | 13.54 | 32.6 | 0.588 | 0.3942 | 1.8 |
| 55 | 13.98 | 31.8 | 0.804 | 0.4345 | 2.9 |
| 56 | 14.43 | 31.0 | 0.753 | 0.4713 | 2.3 |
| 57 | 15.17 | 29.7 | 0.401 | 0.5486 | 0.5 |
| 58 | 16.58 | 27.2 | 1.076 | 0.4587 | 4.5 |
| 59 | 17.31 | 26.0 | 0.385 | 0.4081 | 0.6 |
| 60 | 21.17 | 19.7 | 0.509 | 0.2884 | 1.1 |
| 61 | 21.41 | 19.4 | 0.799 | 0.2938 | 2.7 |
| 62 | 21.96 | 18.5 | 0.713 | 0.2914 | 2.2 |
| 63 | 22.30 | 18.1 | 0.981 | 0.3150 | 4.2 |
| 64 | 22.56 | 17.7 | 0.853 | 0.3039 | 3.0 |
| 65 | 22.81 | 17.3 | 0.910 | 0.2849 | 3.3 |
| 66 | 23.20 | 16.8 | 1.000 | 0.3280 | 3.4 |
| 67 | 23.63 | 16.2 | 0.939 | 0.3094 | 2.8 |
| 68 | 24.11 | 15.6 | 1.285 | 0.3191 | 5.2 |
| 69 | 24.67 | 14.8 | 1.317 | 0.3656 | 4.7 |
| 70 | 25.06 | 14.4 | 0.845 | 0.3506 | 4.0 |
| 71 | 25.31 | 14.0 | 0.539 | 0.3779 | 0.8 |
| 72 | 25.66 | 13.6 | 0.776 | 0.4180 | 1.6 |
| 73 | 26.40 | 12.8 | 1.610 | 0.3347 | 6.3 |
| 74 | 27.62 | 11.4 | 1.253 | 0.1234 | 9.3 |
| 75 | 28.43 | 10.6 | 0.734 | 0.1189 | 3.2 |

The heat capacity comes to 2.64 MJ/(m³ K), and the last column to 1.52 W/(m K). The mean mode moves at 0.86 km/s and has a width of 0.26 THz, against a mean spacing between branches of 28.78/75 = 0.38 THz. Weighted by the particle conductivity, the median speed is 2.76 km/s, the median lifetime 3.4 ps and the median mean free path 8.1 nm.

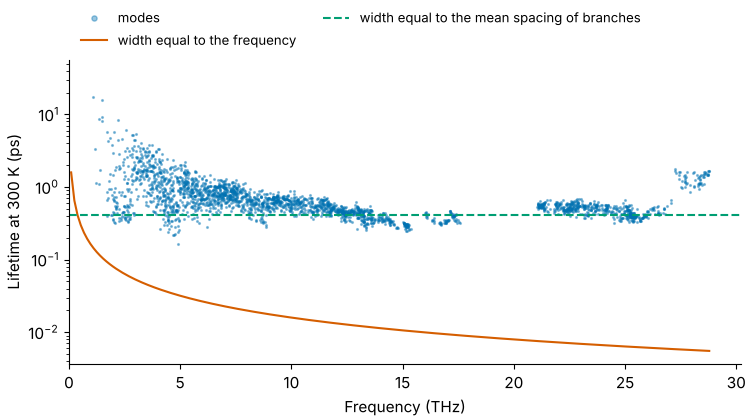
The lifetimes at 300 K of 2,500 modes of S1, picked at random from the mesh's distinct wave vectors. Modes below the dashed line overlap their neighbours, as do some above it where branches crowd. Below the solid line a mode would hardly oscillate, and none of those drawn lies there.

#### The conductivity

Conductivities are in W/(m K). x, y and z are the Cartesian axes in which the conventional cell's unit vectors are a = (1.000, 0.000, 0.000), b = (−0.366, 0.931, 0.000), c = (−0.183, −0.262, 0.948).

| T (K) | xx | yy | zz | yz | xz | xy | Mean as particles | Mean between branches | Mean in total | Width ÷ frequency, capped at 100%, mean by heat capacity |
| --- | --- | --- | --- | --- | --- | --- | --- | --- | --- | --- |
| 50 | 15.313 | 16.997 | 13.528 | 2.012 | −0.471 | −5.314 | 15.242 | 0.038 | 15.279 | 0.6% |
| 100 | 5.171 | 5.693 | 5.025 | 0.743 | −0.195 | −1.519 | 5.102 | 0.194 | 5.296 | 1.2% |
| 150 | 3.315 | 3.680 | 3.342 | 0.463 | −0.135 | −0.908 | 3.102 | 0.343 | 3.446 | 1.9% |
| 200 | 2.605 | 2.896 | 2.679 | 0.350 | −0.109 | −0.678 | 2.267 | 0.459 | 2.727 | 2.5% |
| 300 | 2.033 | 2.232 | 2.142 | 0.256 | −0.081 | −0.484 | 1.518 | 0.618 | 2.136 | 3.5% |
| 400 | 1.787 | 1.930 | 1.913 | 0.214 | −0.064 | −0.395 | 1.160 | 0.716 | 1.877 | 4.6% |
| 500 | 1.644 | 1.752 | 1.778 | 0.188 | −0.054 | −0.340 | 0.944 | 0.781 | 1.725 | 5.6% |
| 600 | 1.547 | 1.631 | 1.684 | 0.169 | −0.046 | −0.303 | 0.796 | 0.824 | 1.621 | 6.7% |
| 750 | 1.447 | 1.507 | 1.584 | 0.148 | −0.039 | −0.263 | 0.645 | 0.868 | 1.513 | 8.2% |
| 900 | 1.378 | 1.421 | 1.512 | 0.132 | −0.033 | −0.235 | 0.542 | 0.895 | 1.437 | 9.8% |

At 300 K the principal values are 1.62, 2.06 and 2.73, and the terms between branches give 29% of the mean. From 300 to 600 K the mean goes as T to the power −0.40, where particles with a classical heat capacity would give −1. The value at 50 K hangs on few modes, and is the least sure.

With the heat capacity C, the mean conductivity gives the diffusivity κ/C, which sets how fast a change of temperature spreads, and the effusivity √(κC), which sets how much heat a surface takes up.

| T (K) | κ (W/(m K)) | C (MJ/(m³ K)) | Diffusivity (mm²/s) | Effusivity (W √s/(m² K)) |
| --- | --- | --- | --- | --- |
| 100 | 5.30 | 1.12 | 4.74 | 2430 |
| 300 | 2.14 | 2.64 | 0.810 | 2370 |
| 600 | 1.62 | 3.24 | 0.500 | 2290 |

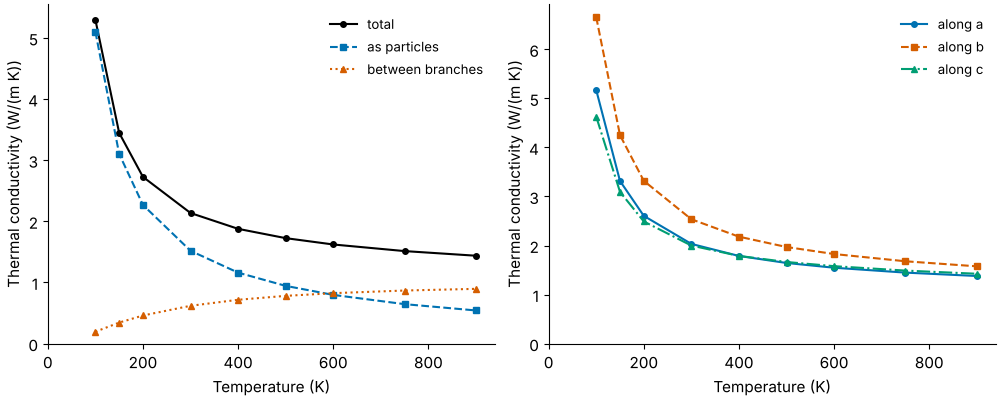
The lattice's thermal conductivity of S1, from the first run (on a mesh, with Lorentzian lines), as the mean over directions with its two parts (left), and in total along the conventional cell's axes (right).

#### Which phonons carry it

| Frequency (THz) | Particle conductivity at 300 K (mW/(m K)) |
| --- | --- |
| 0.00 to 1.44 | 394.1 |
| 1.44 to 2.88 | 517.8 |
| 2.88 to 4.32 | 233.9 |
| 4.32 to 5.76 | 100.8 |
| 5.76 to 7.20 | 71.0 |
| 7.20 to 8.64 | 46.9 |
| 8.64 to 10.08 | 36.1 |
| 10.08 to 11.51 | 23.6 |
| 11.51 to 12.95 | 19.3 |
| 12.95 to 14.39 | 9.6 |
| 14.39 to 15.83 | 1.7 |
| 15.83 to 17.27 | 4.6 |
| 17.27 to 18.71 | 0.4 |
| 18.71 to 20.15 | 0.0 |
| 20.15 to 21.59 | 3.5 |
| 21.59 to 23.03 | 13.1 |
| 23.03 to 24.47 | 12.6 |
| 24.47 to 25.91 | 9.4 |
| 25.91 to 27.35 | 6.7 |
| 27.35 to 28.79 | 12.3 |

| Mean free path up to (nm) | Share of the particle conductivity |
| --- | --- |
| 0.24 | 0.7% |
| 0.48 | 5.0% |
| 0.96 | 16.8% |
| 1.9 | 29.0% |
| 3.9 | 39.3% |
| 7.7 | 49.0% |
| 15 | 57.1% |
| 31 | 69.3% |
| 62 | 89.1% |
| 124 | 95.2% |

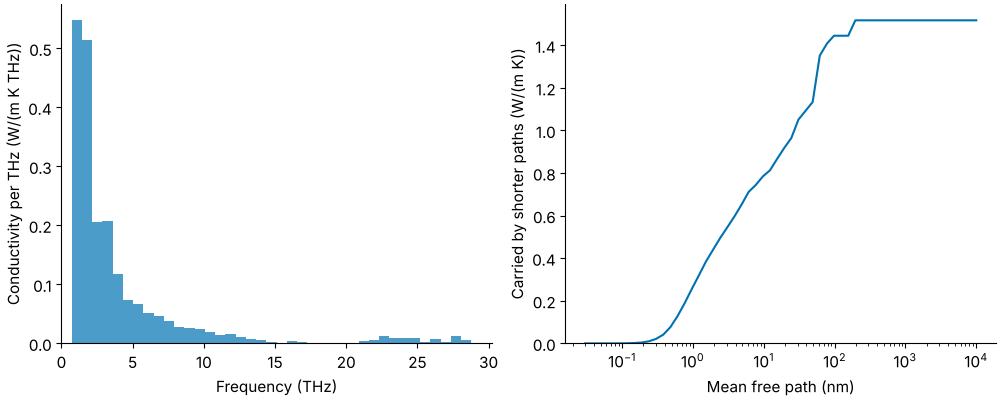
Which phonons of S1 carry the particle part of the conductivity at 300 K, by frequency (left) and accumulated over mean free path (right). Half of it comes from under 2.1 THz, and half from paths shorter than 8.1 nm.

Walls a distance L apart add a rate of about v/L to each mode. This is the mean conductivity with them, taking the terms between branches as unchanged, beside that of an isotopically pure crystal.

| T (K) | Large crystal | L = 10 nm | L = 30 nm | L = 100 nm | L = 1,000 nm | No isotopes |
| --- | --- | --- | --- | --- | --- | --- |
| 100 | 5.30 | 1.38 | 2.12 | 3.07 | 4.68 | 5.33 |
| 300 | 2.14 | 1.42 | 1.66 | 1.89 | 2.10 | 2.14 |
| 600 | 1.62 | 1.35 | 1.46 | 1.55 | 1.61 | 1.62 |

#### Convergence

At 300 K, as means over directions in W/(m K):

| Run | Wave vectors | Range of the constants (Å) | As particles | Between branches | Total |
| --- | --- | --- | --- | --- | --- |
| Main | 252 | 4.97 | 1.518 | 0.618 | 2.136 |
| Coarser mesh | 90 | 4.97 | 1.256 | 0.621 | 1.877 |
| Coarser mesh and shorter range | 90 | 4.08 | 1.209 | 0.624 | 1.833 |

The runs' differences give an error bar on the mean at 300 K. Where the finer mesh gives more, what a mesh misses is taken to go as its spacing.

| Source | Arithmetic | Change (W/(m K)) |
| --- | --- | --- |
| Mesh, carried on to an endless one | (2.136 − 1.877)/(∛(252/90) − 1) | 0.633 |
| Range of the constants | 1.833 − 1.877 | −0.044 |

The root of the sum of their squares is 0.635 W/(m K).

A finite mesh misses the longest sound waves, and relaxation times treat collisions that keep the crystal momentum as if they resisted the flow. Both tend to make the value too low, and leaving out four-phonon scattering and defects makes it too high.

### The polymorph's values

At 300 K the mean is 2.1 ± 0.6 W/(m K). That bar is the mean's alone, and covers the mesh and the range of the third-order constants, but those constants weren't tested against DFT for S1. It doesn't cover the harmonic supercell's size, four-phonon scattering, the shift of frequencies with temperature or defects, which may matter more.

At 300 K S1 conducts 2.03, 2.54 and 2.00 W/(m K) along its conventional axes a, b and c. Half of its particle part comes from mean free paths under 8.1 nm, and grains of 30 nm would bring the mean down to 1.66 W/(m K).

In S1 a coarser mesh changes the value at 300 K by −12%, so it isn't converged to better than that. The potential has no spins, so magnetic order, its heat capacity and its coupling to the lattice are left out. For Cu in S1 40% of the rms force isn't harmonic at 300 K, so that element's motion is rough from there. No separate long-range electric term is added to the phonons, so the splitting of longitudinal from transverse optical modes is missing at Γ and rough near it. The values are for a perfect crystal, and assume that the phase survives at each temperature.



## Inelastic neutron scattering of polymorph S1

The phonons here are calculated in the learned interatomic potential that was used for the structure search.

A neutron that creates a phonon loses that phonon's energy, so the scattering at each momentum transfer Q maps the spectrum. For one mode of angular frequency ω and eigenvector e, the strength is |Σ b·exp(−Q·U·Q/2)·(Q·e)/√m|²·(n + 1)·ħ/(2ω). Σ runs over the primitive cell's N atoms, b is the natural element's coherent scattering length in pymatgen's table, U the atom's mean square displacement, m its mass and n the mode's occupation. The dynamical matrix is taken at Q with the atoms' positions in its phases, so e already holds the phase factor through which the atoms interfere. S(Q, E) is the sum of the strengths in an energy bin, averaged over the directions of Q, and divided by N and by the bin's width. Modes under 0.1 THz are left out.

### Polymorph S1

The phonons are the learned potential's, from a supercell of 3575 atoms. In each of 40 shells of Q, 0.25 1/Å thick, 100 vectors were drawn at random. The table gives S(Q, E) in thousandths of fm² per meV and atom, averaged over ranges of Q in 1/Å. Empty rows are skipped. Below the optical modes the scattering comes from few of the vectors, and is the least sure. Warming fills the low modes, but its thermal factor also weakens every one-phonon line, so the warm spectrum can lie under the cold one at high energies.

| Energy (meV) | 20 K, Q 0 to 2 | 20 K, Q 2 to 4 | 20 K, Q 4 to 6 | 20 K, Q 6 to 8 | 20 K, Q 8 to 10 | 300 K, Q 2 to 10 |
| --- | --- | --- | --- | --- | --- | --- |
| 0.0 to 2.6 | 0.1 | 0.2 | 0.1 | 5.5 | 18.5 | 44.7 |
| 2.6 to 5.3 | 0.2 | 2.7 | 7.5 | 28.1 | 29.6 | 79.4 |
| 5.3 to 7.9 | 0.6 | 7.5 | 23.1 | 42.0 | 58.3 | 104.1 |
| 7.9 to 10.5 | 2.1 | 18.7 | 51.1 | 90.8 | 129.0 | 168.7 |
| 10.5 to 13.2 | 2.2 | 22.7 | 50.6 | 102.4 | 147.5 | 158.4 |
| 13.2 to 15.8 | 1.4 | 21.7 | 51.8 | 96.8 | 143.3 | 137.4 |
| 15.8 to 18.4 | 1.6 | 26.5 | 61.9 | 118.8 | 167.7 | 145.2 |
| 18.4 to 21.1 | 1.5 | 21.7 | 55.2 | 98.4 | 141.0 | 111.0 |
| 21.1 to 23.7 | 1.4 | 18.3 | 46.5 | 84.0 | 127.3 | 89.5 |
| 23.7 to 26.3 | 1.3 | 17.2 | 44.2 | 84.2 | 116.9 | 79.6 |
| 26.3 to 29.0 | 1.5 | 17.5 | 46.2 | 79.7 | 123.0 | 76.0 |
| 29.0 to 31.6 | 1.3 | 15.0 | 38.5 | 69.6 | 97.7 | 60.7 |
| 31.6 to 34.2 | 1.1 | 12.5 | 30.7 | 56.6 | 82.7 | 48.3 |
| 34.2 to 36.9 | 1.1 | 11.5 | 29.2 | 56.8 | 78.7 | 44.9 |
| 36.9 to 39.5 | 1.4 | 11.7 | 31.7 | 57.5 | 82.0 | 45.2 |
| 39.5 to 42.1 | 1.3 | 8.8 | 25.6 | 38.5 | 61.3 | 32.3 |
| 42.1 to 44.8 | 1.0 | 7.4 | 18.9 | 34.9 | 53.4 | 26.9 |
| 44.8 to 47.4 | 1.4 | 8.0 | 21.0 | 35.8 | 58.4 | 28.1 |
| 47.4 to 50.0 | 1.8 | 9.4 | 23.8 | 42.2 | 62.9 | 31.6 |
| 50.0 to 52.7 | 1.9 | 9.0 | 22.9 | 41.1 | 65.9 | 31.4 |
| 52.7 to 55.3 | 2.5 | 10.2 | 27.9 | 48.0 | 70.1 | 35.2 |
| 55.3 to 57.9 | 1.5 | 5.4 | 13.9 | 27.0 | 38.9 | 19.0 |
| 57.9 to 60.6 | 1.1 | 4.0 | 10.7 | 17.9 | 27.9 | 13.4 |
| 60.6 to 63.2 | 0.6 | 2.9 | 7.7 | 13.3 | 19.9 | 9.5 |
| 63.2 to 65.8 | 0.1 | 0.3 | 0.6 | 1.4 | 2.4 | 1.0 |
| 65.8 to 68.5 | 0.3 | 1.4 | 3.2 | 5.4 | 9.1 | 4.1 |
| 68.5 to 71.1 | 0.5 | 1.8 | 5.1 | 9.5 | 13.5 | 6.4 |
| 71.1 to 73.7 | 0.6 | 2.2 | 5.7 | 9.7 | 15.9 | 7.2 |
| 84.3 to 86.9 | 0.0 | 0.0 | 0.1 | 0.2 | 0.4 | 0.1 |
| 86.9 to 89.5 | 0.3 | 3.1 | 8.7 | 14.7 | 22.1 | 10.1 |
| 89.5 to 92.2 | 0.2 | 2.6 | 6.6 | 11.2 | 15.6 | 7.5 |
| 92.2 to 94.8 | 0.3 | 3.6 | 8.9 | 16.8 | 24.3 | 11.1 |
| 94.8 to 97.4 | 0.4 | 2.2 | 6.2 | 11.2 | 17.4 | 7.6 |
| 97.4 to 100.1 | 0.4 | 2.2 | 5.6 | 10.8 | 15.3 | 6.9 |
| 100.1 to 102.7 | 0.4 | 1.8 | 4.4 | 8.2 | 12.1 | 5.4 |
| 102.7 to 105.4 | 1.0 | 4.0 | 10.0 | 18.3 | 29.5 | 12.6 |
| 105.4 to 108.0 | 0.4 | 1.6 | 4.5 | 7.5 | 12.3 | 5.3 |
| 108.0 to 110.6 | 0.2 | 0.8 | 2.1 | 4.1 | 5.9 | 2.6 |
| 110.6 to 113.3 | 0.1 | 0.5 | 1.1 | 1.9 | 3.2 | 1.3 |
| 113.3 to 115.9 | 0.2 | 0.9 | 2.6 | 4.5 | 6.3 | 2.7 |
| 115.9 to 118.5 | 0.3 | 1.2 | 3.2 | 6.0 | 9.2 | 3.7 |
| 118.5 to 121.2 | 0.0 | 0.2 | 0.3 | 0.7 | 1.0 | 0.4 |

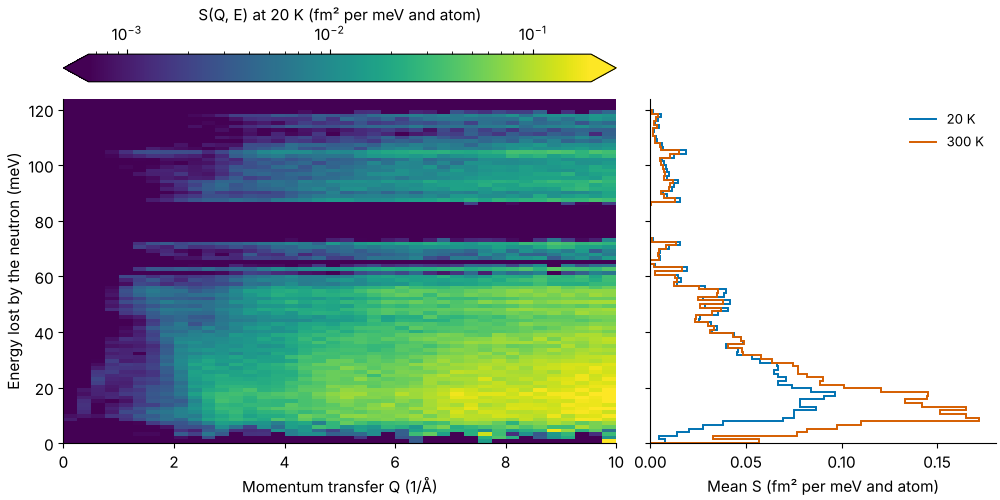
The coherent one-phonon scattering by a powder of S1 at 20 K (left, on a logarithmic scale), and its mean over Q from 2 to 10 1/Å at two temperatures (right). The speckle comes from sampling 100 vectors in each shell of Q.

These are the peaks of the mean spectrum at 20 K. A peak is a bin, 1.32 meV wide, that stands over three combined standard errors above the dip between it and any higher one. The search starts after the first bin that lies wholly above 0.1 THz, and at most the ten highest are listed.

| Energy (meV) | THz | S (fm² per meV and atom) | Standard error of S over ten batches of directions |
| --- | --- | --- | --- |
| 12.5 | 3.03 | 0.0867 | ±0.0013 |
| 17.8 | 4.30 | 0.0964 | ±0.0025 |
| 36.2 | 8.76 | 0.0485 | ±0.0008 |
| 48.1 | 11.62 | 0.0407 | ±0.0010 |
| 50.7 | 12.26 | 0.0419 | ±0.0010 |
| 54.7 | 13.21 | 0.0394 | ±0.0007 |
| 62.6 | 15.13 | 0.0194 | ±0.0006 |
| 71.8 | 17.35 | 0.0155 | ±0.0008 |
| 87.6 | 21.18 | 0.0158 | ±0.0003 |
| 104.7 | 25.31 | 0.0186 | ±0.0005 |

### Limits

As a test, six supercells were drawn from the harmonic phonons' own distribution of displacements, with zero-point motion. This is the rms force that the harmonic constants miss in them, as a share of the whole, at the first of 100, 300 and 600 K where it passes 40%. The test's supercell is smaller than the phonons', and has harmonic constants of its own. A large share need not shift an element's mean frequency much.

| T (K) | All atoms of S1 | O | V | Cu | Y |
| --- | --- | --- | --- | --- | --- |
| 300 | 22% | 21% | 19% | 40% | 24% |

The bars cover the sampling alone. Incoherent scattering, absorption, scattering by several phonons and the modes' widths are left out, as is which Q and E an instrument can reach. For Cu in S1 40% of the rms force isn't harmonic at 300 K, so that element's motion is rough from there. No separate long-range electric term is added to the phonons, so the splitting of longitudinal from transverse optical modes is missing at Γ and rough near it. The potential has no spins, and magnetic scattering is left out.

## Powder patterns and thermal motion of polymorph S1

DFT here is VASP in r²SCAN+rVV10.

The phonons here are calculated in the learned interatomic potential that was used for the structure search.

A powder pattern is how a laboratory would recognise the phase. The lines' places follow from the cell by Bragg's law, λ = 2d sin θ, and their strengths from the structure factor F = Σ f·exp(−2π² g·U·g)·exp(2πi g·r), summed over the atoms. Here g is the reciprocal vector of length 1/d, r an atom's place, U its tensor of mean square displacements, and f its scattering strength. For X-rays f starts at the atomic number and falls with sin θ/λ, and for neutrons it's a fixed length, which doesn't grow with the atomic number. Both come from standard tables for neutral, natural atoms. The wavelength is set to λ = 1.5406 Å (copper Kα₁) throughout.

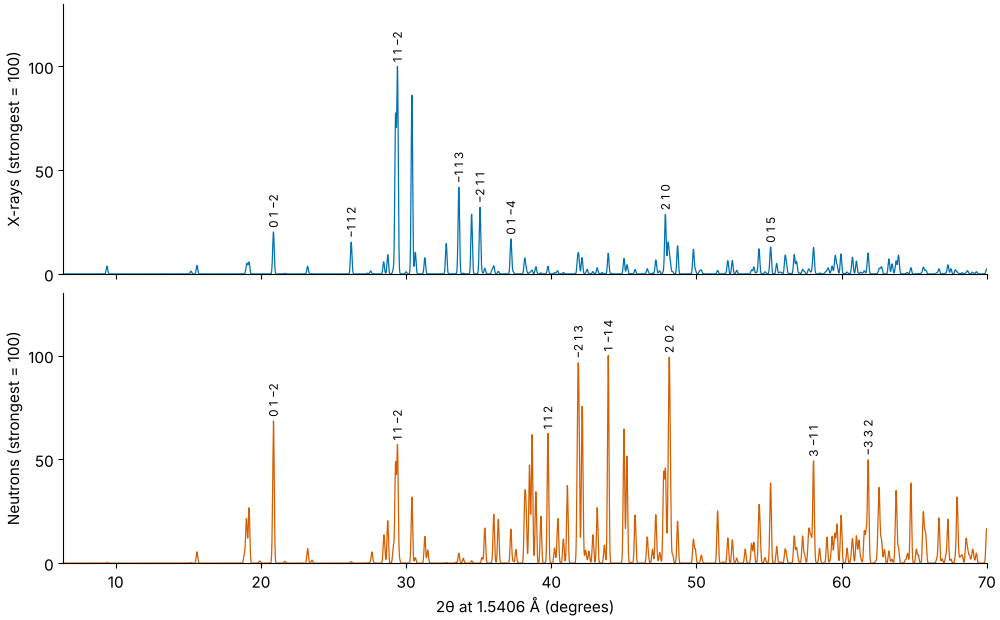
The calculated powder pattern of S1, for X-rays (top) and neutrons (bottom). Lines are given a full width of 0.12°, and some strong peaks are labelled, in the conventional cell of S1, by the reflection that adds the most at their top.

### Polymorph S1

DFT's static cell, in P-1, has a = 5.113, b = 6.484 and c = 9.891 Å, with α = 100.4°, β = 100.1° and γ = 111.5°. The thermal strain comes from the learned potential's phonons in twelve strained cells. To first order it is the elastic compliance times Σ E·γ/V, where E is a mode's energy with its zero-point part, γ its Grüneisen tensor and V the volume. At 300 K that gives 0.52%, 0.21% and 0.07% along a, b and c. The cell then has a = 5.140, b = 6.497 and c = 9.898 Å, with α = 100.5°, β = 99.8° and γ = 111.4°, which is 1.1% larger in volume. The fractional coordinates are left as DFT's.

#### Thermal motion

An atom of mass m has U = Σ E·e·e*/(m·ω²), averaged over the mesh's wave vectors and summed over the branches, where E is a mode's energy with its zero-point part and e the atom's part of its eigenvector. These come from the learned potential's harmonic phonons, on a mesh of 12×10×6. A finite mesh misses a little of the longest waves' motion. At 300 K the distinct sites have the following, in Å², with B = 8π²U for the mean.

| Element and Wyckoff letter | x | y | z | Least U | Middle | Greatest | Mean U | B |
| --- | --- | --- | --- | --- | --- | --- | --- | --- |
| O i | 0.7025 | 0.3282 | 0.2862 | 0.0048 | 0.0076 | 0.0120 | 0.0082 | 0.64 |
| O i | 0.7111 | 0.9360 | 0.3726 | 0.0053 | 0.0062 | 0.0105 | 0.0073 | 0.58 |
| O i | 0.9745 | 0.0652 | 0.1476 | 0.0054 | 0.0064 | 0.0104 | 0.0074 | 0.58 |
| O i | 0.8086 | 0.5696 | 0.0793 | 0.0059 | 0.0069 | 0.0097 | 0.0075 | 0.59 |
| O i | 0.8447 | 0.1745 | 0.6546 | 0.0054 | 0.0061 | 0.0148 | 0.0087 | 0.69 |
| O i | 0.3316 | 0.5189 | 0.2078 | 0.0050 | 0.0072 | 0.0103 | 0.0075 | 0.59 |
| O i | 0.2067 | 0.3299 | 0.4365 | 0.0059 | 0.0100 | 0.0172 | 0.0110 | 0.87 |
| O i | 0.6278 | 0.1155 | 0.9054 | 0.0050 | 0.0061 | 0.0101 | 0.0071 | 0.56 |
| V i | 0.0931 | 0.8343 | 0.6927 | 0.0040 | 0.0044 | 0.0060 | 0.0048 | 0.38 |
| V i | 0.8329 | 0.2989 | 0.8201 | 0.0040 | 0.0042 | 0.0048 | 0.0043 | 0.34 |
| Cu i | 0.2949 | 0.3690 | 0.6424 | 0.0047 | 0.0062 | 0.0154 | 0.0088 | 0.69 |
| Cu f | 0.5000 | 0.0000 | 0.5000 | 0.0041 | 0.0054 | 0.0103 | 0.0066 | 0.52 |
| Y i | 0.3757 | 0.2269 | 0.0583 | 0.0040 | 0.0049 | 0.0052 | 0.0047 | 0.37 |

| T (K) | Mean U of O | Mean U of V | Mean U of Cu | Mean U of Y |
| --- | --- | --- | --- | --- |
| 0 | 0.0034 | 0.0014 | 0.0019 | 0.0013 |
| 100 | 0.0042 | 0.0020 | 0.0032 | 0.0019 |
| 200 | 0.0060 | 0.0032 | 0.0055 | 0.0033 |
| 300 | 0.0081 | 0.0046 | 0.0081 | 0.0047 |
| 400 | 0.0104 | 0.0060 | 0.0106 | 0.0062 |
| 600 | 0.0150 | 0.0088 | 0.0158 | 0.0092 |
| 900 | 0.0222 | 0.0131 | 0.0236 | 0.0137 |

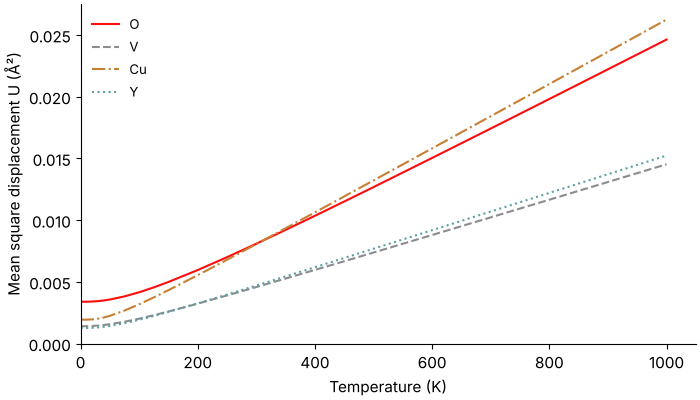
The harmonic mean square displacement along one direction in S1, averaged over directions and over each element's atoms. What remains at 0 K is zero-point motion.

#### The strongest X-ray line, worked through

For 1 1 −2, d = 3.0347 Å, so 2θ = 29.41° and sin θ/λ = 0.1648 per Å. Each element's sum is over its atoms in the calculated cell of 25, and holds their phases and thermal factors.

| Element | f (electrons) | Sum, real part | Imaginary part |
| --- | --- | --- | --- |
| O | 6.22 | −1.459 | 0.000 |
| V | 18.16 | −3.888 | 0.000 |
| Cu | 24.82 | −2.388 | 0.000 |
| Y | 32.20 | −1.972 | 0.000 |

Adding f times each sum gives |F| = 202.4 electrons. The line's strength is |F|² times the number of equivalent reflections, 2, times the Lorentz and polarisation factor (1 + cos²2θ)/(sin²θ·cos θ) = 28.2. Neutrons have the same form without the factor 1 + cos²2θ.

#### Lines

From 2θ = 3.1° to 70°, 198 distinct reflections reach 1% of the strongest for X-rays or for neutrons. These are the 150 strongest. Reflections that overlap are listed apart.

| h k l | d (Å) | 2θ (°) | Equivalents | X-ray F (electrons) | X-ray strength (strongest = 100) | Neutron F (fm) | Neutron strength (strongest = 100) |
| --- | --- | --- | --- | --- | --- | --- | --- |
| 0 0 1 | 9.4025 | 9.40 | 2 | 12.3 | 3.9 | 1.1 | 0.4 |
| 0 1 −1 | 5.6773 | 15.60 | 2 | 21.5 | 4.2 | 6.9 | 5.5 |
| 0 0 2 | 4.7012 | 18.86 | 2 | 0.6 | 0.0 | 7.4 | 4.4 |
| 1 −1 0 | 4.6682 | 19.00 | 2 | 20.5 | 2.6 | 15.7 | 19.3 |
| 1 0 −1 | 4.6519 | 19.06 | 2 | 25.2 | 3.8 | 7.8 | 4.7 |
| 1 0 0 | 4.6224 | 19.19 | 2 | 30.9 | 5.7 | 18.6 | 26.4 |
| −1 1 1 | 4.2646 | 20.81 | 2 | 16.3 | 1.3 | 8.5 | 4.6 |
| 0 1 −2 | 4.2536 | 20.87 | 2 | 63.0 | 20.0 | 31.9 | 65.8 |
| 1 0 −2 | 3.8281 | 23.22 | 2 | 30.7 | 3.8 | 11.5 | 7.0 |
| −1 1 2 | 3.3961 | 26.22 | 2 | 71.1 | 15.7 | 4.3 | 0.8 |
| 1 1 −1 | 3.2234 | 27.65 | 2 | 5.3 | 0.1 | 11.9 | 5.3 |
| 0 0 3 | 3.1342 | 28.46 | 2 | 47.9 | 6.0 | 15.2 | 8.3 |
| 0 1 −3 | 3.1290 | 28.50 | 2 | 4.2 | 0.0 | 14.0 | 6.9 |
| 1 −2 0 | 3.1042 | 28.74 | 2 | 60.9 | 9.5 | 24.2 | 20.4 |
| 1 1 0 | 3.0639 | 29.12 | 2 | 29.4 | 2.1 | 15.3 | 7.9 |
| 1 −2 1 | 3.0483 | 29.27 | 2 | 175.5 | 75.9 | 37.3 | 46.9 |
| 1 1 −2 | 3.0347 | 29.41 | 2 | 202.4 | 100.0 | 40.7 | 55.4 |
| 1 0 2 | 2.9379 | 30.40 | 2 | 197.2 | 88.4 | 31.8 | 31.9 |
| 0 2 0 | 2.9159 | 30.64 | 2 | 69.0 | 10.7 | 9.2 | 2.6 |
| −1 2 1 | 2.8564 | 31.29 | 2 | 61.2 | 8.0 | 20.8 | 12.9 |
| 0 2 −2 | 2.8387 | 31.49 | 2 | 3.5 | 0.0 | 14.7 | 6.3 |
| 1 −2 2 | 2.7311 | 32.77 | 2 | 88.1 | 15.0 | 3.2 | 0.3 |
| −1 1 3 | 2.6627 | 33.63 | 2 | 153.1 | 42.8 | 13.5 | 4.8 |
| 0 2 1 | 2.5967 | 34.51 | 2 | 130.8 | 29.6 | 6.8 | 1.1 |
| −2 1 1 | 2.5551 | 35.09 | 2 | 140.7 | 33.0 | 0.9 | 0.0 |
| 2 −1 0 | 2.5321 | 35.42 | 2 | 41.1 | 2.8 | 26.8 | 16.9 |
| 0 2 −3 | 2.4901 | 36.04 | 2 | 49.7 | 3.9 | 32.0 | 23.5 |
| −1 2 2 | 2.4695 | 36.35 | 2 | 29.1 | 1.3 | 30.6 | 21.2 |
| 0 1 −4 | 2.4139 | 37.22 | 2 | 108.8 | 17.3 | 27.5 | 16.4 |
| 2 0 −1 | 2.3924 | 37.56 | 2 | 0.4 | 0.0 | 17.6 | 6.6 |
| 1 0 −4 | 2.3559 | 38.17 | 2 | 72.7 | 7.3 | 36.5 | 27.6 |
| 0 0 4 | 2.3506 | 38.26 | 2 | 41.4 | 2.4 | 34.1 | 23.9 |
| 1 −2 3 | 2.3366 | 38.50 | 2 | 21.2 | 0.6 | 47.7 | 46.3 |
| 2 0 −2 | 2.3260 | 38.68 | 2 | 31.7 | 1.4 | 54.8 | 60.5 |
| 2 0 0 | 2.3112 | 38.94 | 2 | 52.0 | 3.6 | 41.6 | 34.5 |
| −2 2 1 | 2.2915 | 39.28 | 2 | 20.3 | 0.5 | 33.9 | 22.6 |
| 1 1 2 | 2.2648 | 39.77 | 2 | 54.9 | 3.8 | 57.1 | 62.5 |
| 2 −2 1 | 2.2401 | 40.23 | 2 | 22.5 | 0.6 | 19.8 | 7.3 |
| 1 1 −4 | 2.2298 | 40.42 | 2 | 35.1 | 1.5 | 20.7 | 8.0 |
| 0 2 2 | 2.2271 | 40.47 | 2 | 12.4 | 0.2 | 29.4 | 16.0 |
| 1 2 −1 | 2.2082 | 40.83 | 2 | 24.8 | 0.7 | 25.2 | 11.6 |
| 1 2 −2 | 2.1941 | 41.11 | 2 | 0.1 | 0.0 | 45.5 | 37.4 |
| 1 −3 1 | 2.1585 | 41.82 | 2 | 77.8 | 6.9 | 59.8 | 62.8 |
| −2 1 3 | 2.1545 | 41.90 | 2 | 82.5 | 7.7 | 63.1 | 69.7 |
| 2 0 −3 | 2.1438 | 42.12 | 2 | 85.0 | 8.0 | 56.3 | 55.0 |
| −1 1 4 | 2.1417 | 42.16 | 2 | 5.8 | 0.0 | 39.3 | 26.7 |
| −2 2 2 | 2.1323 | 42.35 | 2 | 14.6 | 0.2 | 17.9 | 5.5 |
| 2 0 1 | 2.1208 | 42.59 | 2 | 11.3 | 0.1 | 18.3 | 5.7 |
| 1 2 0 | 2.1079 | 42.87 | 2 | 33.3 | 1.2 | 28.5 | 13.7 |
| −1 2 3 | 2.0942 | 43.16 | 2 | 54.0 | 3.1 | 40.1 | 26.7 |
| 1 2 −3 | 2.0717 | 43.66 | 2 | 11.7 | 0.1 | 23.1 | 8.7 |
| 1 −1 4 | 2.0597 | 43.92 | 2 | 100.5 | 10.2 | 78.8 | 100.0 |
| 0 3 −1 | 2.0126 | 45.01 | 2 | 89.6 | 7.7 | 64.7 | 64.6 |
| −1 3 1 | 2.0042 | 45.21 | 2 | 42.5 | 1.7 | 57.8 | 51.1 |
| 0 1 4 | 2.0034 | 45.22 | 2 | 55.4 | 2.9 | 5.4 | 0.4 |
| 1 −2 4 | 1.9809 | 45.77 | 2 | 39.5 | 1.4 | 36.1 | 19.5 |
| 2 1 −1 | 1.9801 | 45.79 | 2 | 28.8 | 0.8 | 15.8 | 3.7 |
| 0 1 −5 | 1.9472 | 46.61 | 2 | 52.7 | 2.5 | 28.8 | 12.1 |
| 1 2 1 | 1.9329 | 46.97 | 2 | 22.5 | 0.4 | 21.7 | 6.7 |
| 1 0 −5 | 1.9243 | 47.19 | 2 | 82.0 | 5.8 | 37.2 | 19.7 |
| 1 −3 3 | 1.9217 | 47.26 | 2 | 39.4 | 1.3 | 16.2 | 3.7 |
| 1 1 3 | 1.9135 | 47.48 | 2 | 11.0 | 0.1 | 16.6 | 3.9 |
| 2 −3 1 | 1.9035 | 47.74 | 2 | 32.1 | 0.9 | 54.5 | 41.3 |
| 2 1 0 | 1.8992 | 47.86 | 2 | 179.6 | 26.9 | 46.2 | 29.6 |
| 0 2 3 | 1.8981 | 47.89 | 2 | 58.0 | 2.8 | 33.3 | 15.3 |
| 0 3 −3 | 1.8924 | 48.04 | 2 | 125.7 | 13.1 | 34.1 | 16.0 |
| 2 0 2 | 1.8896 | 48.12 | 2 | 86.7 | 6.2 | 76.2 | 79.9 |
| 1 2 −4 | 1.8868 | 48.19 | 2 | 71.0 | 4.1 | 53.2 | 38.8 |
| 0 0 5 | 1.8805 | 48.36 | 2 | 37.5 | 1.1 | 17.5 | 4.2 |
| −2 3 1 | 1.8682 | 48.70 | 2 | 131.7 | 13.9 | 38.7 | 20.2 |
| 2 −2 3 | 1.8299 | 49.79 | 2 | 126.2 | 12.1 | 29.6 | 11.4 |
| 2 −1 3 | 1.8253 | 49.92 | 2 | 39.0 | 1.2 | 20.7 | 5.5 |
| −1 1 5 | 1.7744 | 51.46 | 2 | 49.6 | 1.7 | 45.2 | 25.1 |
| −2 3 2 | 1.7522 | 52.16 | 2 | 97.8 | 6.6 | 31.8 | 12.2 |
| 0 3 −4 | 1.7425 | 52.47 | 2 | 99.1 | 6.6 | 30.7 | 11.2 |
| 1 −1 5 | 1.7156 | 53.36 | 2 | 12.2 | 0.1 | 24.2 | 6.8 |
| −3 1 1 | 1.7026 | 53.80 | 2 | 55.8 | 2.0 | 28.7 | 9.4 |
| −2 2 4 | 1.6980 | 53.95 | 2 | 73.6 | 3.4 | 29.7 | 10.0 |
| 2 0 −5 | 1.6880 | 54.30 | 2 | 134.2 | 11.3 | 43.8 | 21.6 |
| 1 2 −5 | 1.6869 | 54.34 | 2 | 48.3 | 1.5 | 16.6 | 3.1 |
| −3 2 1 | 1.6857 | 54.38 | 2 | 17.3 | 0.2 | 30.8 | 10.7 |
| 2 0 3 | 1.6657 | 55.09 | 2 | 3.8 | 0.0 | 22.4 | 5.5 |
| 0 1 5 | 1.6652 | 55.11 | 2 | 147.5 | 13.2 | 54.8 | 33.0 |
| 1 3 −2 | 1.6537 | 55.53 | 2 | 93.0 | 5.1 | 27.2 | 8.0 |
| 1 3 −1 | 1.6380 | 56.10 | 2 | 117.6 | 8.0 | 24.1 | 6.2 |
| −1 3 3 | 1.6357 | 56.19 | 2 | 81.1 | 3.8 | 2.1 | 0.0 |
| 1 1 4 | 1.6354 | 56.20 | 2 | 34.7 | 0.7 | 17.9 | 3.4 |
| 1 −4 1 | 1.6213 | 56.73 | 2 | 129.2 | 9.5 | 35.1 | 12.9 |
| 2 −2 4 | 1.6175 | 56.88 | 2 | 88.6 | 4.4 | 24.2 | 6.1 |
| −2 3 3 | 1.6064 | 57.31 | 2 | 62.3 | 2.1 | 35.3 | 12.9 |
| 1 0 5 | 1.6031 | 57.44 | 2 | 46.4 | 1.2 | 18.3 | 3.5 |
| 2 1 −5 | 1.5961 | 57.71 | 2 | 59.1 | 1.9 | 32.9 | 11.1 |
| 2 −1 4 | 1.5943 | 57.78 | 2 | 45.9 | 1.1 | 30.4 | 9.5 |
| 2 2 −1 | 1.5927 | 57.85 | 2 | 26.1 | 0.4 | 22.7 | 5.2 |
| 3 0 −2 | 1.5910 | 57.91 | 2 | 22.7 | 0.3 | 30.5 | 9.5 |
| 3 0 −1 | 1.5875 | 58.06 | 2 | 49.7 | 1.3 | 49.1 | 24.4 |
| 3 −1 1 | 1.5871 | 58.07 | 2 | 143.6 | 11.1 | 49.7 | 25.0 |
| 0 3 −5 | 1.5771 | 58.48 | 2 | 6.5 | 0.0 | 25.2 | 6.4 |
| 0 2 −6 | 1.5645 | 58.99 | 2 | 49.1 | 1.2 | 35.5 | 12.4 |
| 3 −3 0 | 1.5561 | 59.34 | 2 | 86.8 | 3.9 | 36.3 | 12.9 |
| 2 −4 0 | 1.5521 | 59.51 | 2 | 67.5 | 2.3 | 34.3 | 11.5 |
| 3 0 −3 | 1.5506 | 59.57 | 2 | 123.4 | 7.7 | 22.3 | 4.9 |
| 1 −4 3 | 1.5482 | 59.68 | 2 | 49.0 | 1.2 | 40.8 | 16.1 |
| 1 2 3 | 1.5417 | 59.95 | 2 | 139.3 | 9.7 | 40.6 | 15.9 |
| 3 0 0 | 1.5408 | 59.99 | 2 | 21.9 | 0.2 | 30.2 | 8.8 |
| 2 2 0 | 1.5320 | 60.37 | 2 | 43.6 | 0.9 | 27.6 | 7.3 |
| 2 −3 4 | 1.5252 | 60.67 | 2 | 35.9 | 0.6 | 17.2 | 2.8 |
| 3 −3 1 | 1.5233 | 60.75 | 2 | 119.7 | 7.0 | 34.2 | 11.0 |
| −1 4 1 | 1.5177 | 61.00 | 2 | 6.3 | 0.0 | 30.9 | 9.0 |
| 2 2 −4 | 1.5174 | 61.02 | 2 | 109.4 | 5.8 | 13.2 | 1.6 |
| 3 −2 2 | 1.5165 | 61.05 | 2 | 39.6 | 0.8 | 20.3 | 3.9 |
| −3 1 4 | 1.5135 | 61.19 | 2 | 20.3 | 0.2 | 34.2 | 10.9 |
| −2 4 1 | 1.5052 | 61.56 | 2 | 56.7 | 1.5 | 40.2 | 15.0 |
| 0 4 −1 | 1.5024 | 61.69 | 2 | 14.1 | 0.1 | 39.4 | 14.3 |
| 1 2 −6 | 1.4998 | 61.81 | 2 | 111.8 | 5.8 | 39.3 | 14.3 |
| −3 3 2 | 1.4992 | 61.84 | 2 | 92.2 | 4.0 | 62.6 | 36.1 |
| 0 3 3 | 1.4847 | 62.51 | 2 | 21.5 | 0.2 | 36.8 | 12.3 |
| 1 3 1 | 1.4830 | 62.59 | 2 | 73.6 | 2.5 | 59.1 | 31.6 |
| 0 4 −3 | 1.4809 | 62.69 | 2 | 61.2 | 1.7 | 26.4 | 6.3 |
| 3 −1 2 | 1.4793 | 62.76 | 2 | 78.5 | 2.8 | 30.9 | 8.6 |
| 3 0 −4 | 1.4755 | 62.94 | 2 | 4.6 | 0.0 | 27.1 | 6.6 |
| 2 0 4 | 1.4690 | 63.25 | 2 | 129.3 | 7.4 | 25.5 | 5.8 |
| 1 −1 6 | 1.4643 | 63.48 | 2 | 91.0 | 3.6 | 2.6 | 0.1 |
| 1 −4 4 | 1.4594 | 63.72 | 2 | 67.9 | 2.0 | 35.0 | 10.8 |
| −1 3 4 | 1.4585 | 63.76 | 2 | 106.6 | 5.0 | 54.4 | 26.0 |
| 2 −4 3 | 1.4555 | 63.91 | 2 | 111.5 | 5.4 | 24.9 | 5.4 |
| −3 2 4 | 1.4547 | 63.95 | 2 | 82.7 | 3.0 | 11.5 | 1.2 |
| 1 3 −5 | 1.4429 | 64.53 | 2 | 36.4 | 0.6 | 19.8 | 3.4 |
| 2 1 −6 | 1.4382 | 64.77 | 2 | 85.9 | 3.1 | 66.9 | 38.5 |
| 2 −2 5 | 1.4308 | 65.15 | 2 | 1.6 | 0.0 | 27.9 | 6.7 |
| −2 4 2 | 1.4282 | 65.28 | 2 | 19.9 | 0.2 | 21.2 | 3.8 |
| 0 1 6 | 1.4217 | 65.62 | 2 | 37.8 | 0.6 | 42.0 | 14.9 |
| −1 4 2 | 1.4214 | 65.63 | 2 | 68.5 | 1.9 | 26.1 | 5.8 |
| 3 1 −2 | 1.4199 | 65.71 | 2 | 38.1 | 0.6 | 24.0 | 4.9 |
| 0 4 −4 | 1.4193 | 65.74 | 2 | 30.6 | 0.4 | 28.2 | 6.7 |
| 0 2 5 | 1.4180 | 65.81 | 2 | 30.3 | 0.4 | 19.1 | 3.1 |
| 0 3 −6 | 1.4179 | 65.81 | 2 | 10.9 | 0.0 | 24.5 | 5.1 |
| 2 −1 5 | 1.4012 | 66.70 | 2 | 63.0 | 1.6 | 48.4 | 19.4 |
| 0 1 −7 | 1.3923 | 67.18 | 2 | 34.0 | 0.5 | 21.2 | 3.7 |
| 1 0 −7 | 1.3898 | 67.32 | 2 | 107.5 | 4.5 | 50.8 | 21.1 |
| 2 −3 5 | 1.3783 | 67.96 | 2 | 49.5 | 0.9 | 61.8 | 30.7 |
| 3 −4 0 | 1.3764 | 68.06 | 2 | 22.4 | 0.2 | 18.9 | 2.9 |
| 1 3 2 | 1.3741 | 68.19 | 2 | 8.4 | 0.0 | 19.5 | 3.1 |
| 1 2 4 | 1.3721 | 68.31 | 2 | 39.4 | 0.6 | 21.6 | 3.7 |
| 3 −3 3 | 1.3675 | 68.57 | 2 | 36.3 | 0.5 | 37.3 | 11.1 |
| 3 −4 1 | 1.3657 | 68.67 | 2 | 45.1 | 0.8 | 25.5 | 5.2 |
| 3 0 2 | 1.3635 | 68.80 | 2 | 8.2 | 0.0 | 21.5 | 3.7 |
| 3 1 −4 | 1.3596 | 69.02 | 2 | 46.1 | 0.8 | 26.5 | 5.5 |
| 1 −4 5 | 1.3552 | 69.28 | 2 | 54.5 | 1.1 | 24.9 | 4.9 |
| 0 0 7 | 1.3432 | 69.99 | 2 | 80.9 | 2.3 | 46.3 | 16.6 |

### Limits

As a test, six supercells were drawn from the harmonic phonons' own distribution of displacements, with zero-point motion. This is the rms force that the harmonic constants miss in them, as a share of the whole, at the first of 100, 300 and 600 K where it passes 40%. The test's supercell is smaller than the phonons', and has harmonic constants of its own. A large share need not shift an element's mean frequency much.

| T (K) | All atoms of S1 | O | V | Cu | Y |
| --- | --- | --- | --- | --- | --- |
| 300 | 22% | 21% | 19% | 40% | 24% |

Texture, absorption, anomalous scattering and diffuse scattering are left out. The neutron pattern is the nuclei's alone, with no magnetic lines. For Cu in S1 40% of the rms force isn't harmonic at 300 K, so that element's motion is rough from there. No separate long-range electric term is added to the phonons, so the splitting of longitudinal from transverse optical modes is missing at Γ and rough near it.

## Local structure and the atoms' vibrations of polymorph S1

The phonons here are calculated in the learned interatomic potential that was used for the structure search.

Total scattering and X-ray absorption fine structure see distances between atoms, blurred by vibration. Neighbours tend to move together, so the blur is less than their separate motions would give. For two atoms joined by the unit vector d, the mean square relative displacement is σ² = d·U₁·d + d·U₂·d − 2⟨(d·u₁)(d·u₂)⟩, where U is an atom's own mean square displacement and the last term is summed over all the phonons with their phases.

### Polymorph S1

The phonons are the learned potential's, from a supercell of 3575 atoms and a mesh of 12×10×6 wave vectors. Distances are those of its static structure, with no thermal expansion.

#### Near contacts

Each row is a set of contacts that symmetry makes equal, in the first shell of its two elements. Two elements are listed if their shortest distance is within 1.25 times the larger of their nearest-neighbour distances. A shell ends at the widest gap in their distances that begins within 1.35 times the shortest. σ² is in Å². The last column is the share of the two atoms' separate motion at 300 K that their moving together removes.

| Pair | Length (Å) | In the primitive cell | σ² at 20 K | σ² at 100 K | σ² at 200 K | σ² at 300 K | σ² at 450 K | σ² at 600 K | Correlation |
| --- | --- | --- | --- | --- | --- | --- | --- | --- | --- |
| V–O | 1.644 | 2 | 0.0015 | 0.0016 | 0.0016 | 0.0016 | 0.0018 | 0.0021 | 86% |
| V–O | 1.709 | 2 | 0.0018 | 0.0018 | 0.0018 | 0.0019 | 0.0022 | 0.0026 | 80% |
| V–O | 1.724 | 2 | 0.0018 | 0.0019 | 0.0020 | 0.0022 | 0.0026 | 0.0031 | 78% |
| V–O | 1.725 | 2 | 0.0018 | 0.0018 | 0.0019 | 0.0020 | 0.0023 | 0.0027 | 81% |
| V–O | 1.731 | 2 | 0.0018 | 0.0018 | 0.0019 | 0.0020 | 0.0023 | 0.0027 | 78% |
| V–O | 1.746 | 2 | 0.0019 | 0.0019 | 0.0020 | 0.0021 | 0.0024 | 0.0029 | 78% |
| V–O | 1.752 | 2 | 0.0018 | 0.0019 | 0.0019 | 0.0020 | 0.0023 | 0.0027 | 80% |
| V–O | 1.774 | 2 | 0.0020 | 0.0020 | 0.0020 | 0.0022 | 0.0026 | 0.0031 | 81% |
| Cu–O | 1.899 | 2 | 0.0025 | 0.0026 | 0.0028 | 0.0032 | 0.0041 | 0.0051 | 67% |
| Cu–O | 1.926 | 2 | 0.0027 | 0.0028 | 0.0031 | 0.0037 | 0.0048 | 0.0061 | 65% |
| Cu–O | 1.946 | 2 | 0.0028 | 0.0029 | 0.0034 | 0.0041 | 0.0054 | 0.0068 | 62% |
| Cu–O | 1.962 | 2 | 0.0029 | 0.0030 | 0.0035 | 0.0043 | 0.0057 | 0.0073 | 56% |
| Cu–O | 2.028 | 2 | 0.0040 | 0.0043 | 0.0055 | 0.0072 | 0.0100 | 0.0130 | 50% |
| Cu–O | 2.058 | 2 | 0.0046 | 0.0058 | 0.0085 | 0.0117 | 0.0168 | 0.0221 | 29% |
| Cu–O | 2.105 | 2 | 0.0057 | 0.0081 | 0.0130 | 0.0183 | 0.0267 | 0.0352 | 13% |
| Y–O | 2.294 | 2 | 0.0030 | 0.0031 | 0.0038 | 0.0048 | 0.0065 | 0.0083 | 51% |
| Y–O | 2.307 | 2 | 0.0031 | 0.0033 | 0.0041 | 0.0051 | 0.0070 | 0.0090 | 46% |
| Y–O | 2.330 | 2 | 0.0034 | 0.0036 | 0.0046 | 0.0059 | 0.0081 | 0.0104 | 46% |
| Y–O | 2.332 | 2 | 0.0034 | 0.0036 | 0.0045 | 0.0057 | 0.0079 | 0.0101 | 46% |
| Y–O | 2.365 | 2 | 0.0038 | 0.0041 | 0.0052 | 0.0068 | 0.0095 | 0.0123 | 46% |
| Y–O | 2.367 | 2 | 0.0038 | 0.0040 | 0.0051 | 0.0067 | 0.0092 | 0.0120 | 42% |
| Y–O | 2.388 | 2 | 0.0037 | 0.0041 | 0.0054 | 0.0071 | 0.0099 | 0.0128 | 36% |
| Y–O | 2.457 | 2 | 0.0039 | 0.0045 | 0.0063 | 0.0084 | 0.0119 | 0.0155 | 25% |

Where a shell is narrow, a measurement sees its thermal σ² and the static variance of its lengths added together. By kind, and split at any gap of over 0.2 Å, these are:

| Pair | Contacts in the primitive cell | Mean length (Å) | Static variance (Å²) | Thermal σ² at 20 K (Å²) | At 300 K | Range of lengths (Å) | Range of σ² at 300 K |
| --- | --- | --- | --- | --- | --- | --- | --- |
| V–O | 16 | 1.726 | 0.0013 | 0.0018 | 0.0020 | 1.644 to 1.774 | 0.0016 to 0.0022 |
| Cu–O | 14 | 1.989 | 0.0049 | 0.0036 | 0.0075 | 1.899 to 2.105 | 0.0032 to 0.0183 |
| Y–O | 16 | 2.355 | 0.0024 | 0.0035 | 0.0063 | 2.294 to 2.457 | 0.0048 to 0.0084 |

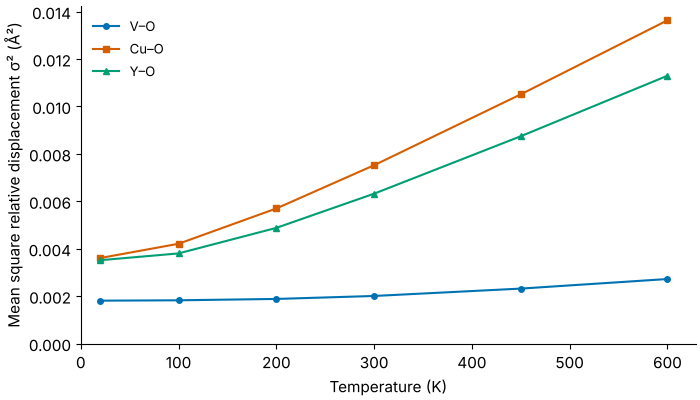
The mean σ² of each kind of near contact in S1. A stiff bond has a small value that rises slowly.

#### Pair distribution

Every pair within 13.5 Å adds a Gaussian of variance σ² at its distance. With ρᵢⱼ(r) the pairs of two elements per Å and per atom, each counted from both of its atoms, ρ the atoms per Å³ and w an element's weight, G(r) = Σ wᵢ·wⱼ·ρᵢⱼ(r)/(⟨w⟩²·r) − 4πr·ρ. Here ρ = 1/11.639. For X-rays w is taken as the atomic number, and for neutrons it is the natural element's scattering length in pymatgen's table. That length is negative for V, whose pairs with the other elements give negative peaks. At 300 K, in 1/Å²:

| r (Å) | X-rays | neutrons |
| --- | --- | --- |
| 1.20 | −1.30 | −1.30 |
| 1.30 | −1.40 | −1.40 |
| 1.40 | −1.51 | −1.51 |
| 1.50 | −1.62 | −1.62 |
| 1.60 | −1.23 | −1.78 |
| 1.70 | 1.61 | −2.19 |
| 1.80 | 0.10 | −1.59 |
| 1.90 | 0.06 | 1.49 |
| 2.00 | −0.29 | 1.01 |
| 2.10 | −1.43 | −0.86 |
| 2.20 | −1.27 | −0.84 |
| 2.30 | 0.51 | 1.34 |
| 2.40 | −0.08 | 0.61 |
| 2.50 | −1.78 | −1.29 |
| 2.60 | −2.05 | −0.39 |
| 2.70 | −1.23 | 2.98 |
| 2.80 | −0.60 | 4.48 |
| 2.90 | −0.63 | 2.94 |
| 3.00 | −0.96 | 0.35 |
| 3.10 | −0.17 | −1.02 |
| 3.20 | 1.47 | −1.05 |
| 3.30 | 0.57 | −1.42 |
| 3.40 | −0.71 | −1.92 |
| 3.50 | 1.24 | −1.29 |
| 3.60 | 3.79 | −0.20 |
| 3.70 | 5.68 | 0.11 |
| 3.80 | 3.44 | −0.35 |
| 3.90 | 1.34 | −1.04 |
| 4.00 | −0.67 | −1.55 |
| 4.10 | −1.52 | −1.32 |
| 4.20 | −1.18 | −0.45 |
| 4.30 | −0.56 | 0.24 |
| 4.40 | −0.63 | 0.21 |
| 4.50 | −0.89 | 0.46 |
| 4.60 | −0.77 | 1.20 |
| 4.70 | −0.95 | 1.05 |
| 4.80 | −1.01 | 0.76 |
| 4.90 | −0.42 | 1.10 |
| 5.00 | 0.45 | 2.08 |
| 5.10 | 0.80 | 2.45 |
| 5.20 | −0.85 | 1.05 |
| 5.30 | −2.27 | −0.56 |
| 5.40 | −1.68 | −1.25 |
| 5.50 | −0.88 | −1.31 |
| 5.60 | −0.97 | −1.14 |
| 5.70 | −0.50 | −1.00 |
| 5.80 | −0.23 | −0.96 |
| 5.90 | −0.65 | −1.22 |
| 6.00 | −0.77 | −1.35 |
| 6.10 | −0.04 | −0.94 |
| 6.20 | 1.40 | −0.16 |
| 6.30 | 2.23 | 0.35 |
| 6.40 | 2.87 | 0.83 |
| 6.50 | 3.43 | 1.89 |
| 6.60 | 2.75 | 2.07 |
| 6.70 | 1.33 | 1.23 |
| 6.80 | 0.10 | 0.33 |
| 6.90 | −0.79 | −0.17 |
| 7.00 | −1.68 | −0.45 |
| 7.10 | −1.92 | −0.42 |
| 7.20 | −0.84 | −0.08 |
| 7.30 | 0.71 | 0.26 |
| 7.40 | 0.72 | 0.11 |
| 7.50 | −0.26 | −0.52 |
| 7.60 | −0.83 | −0.55 |
| 7.70 | −0.72 | 0.56 |
| 7.80 | −0.64 | 1.01 |
| 7.90 | −0.39 | 0.13 |
| 8.00 | 0.44 | −0.46 |

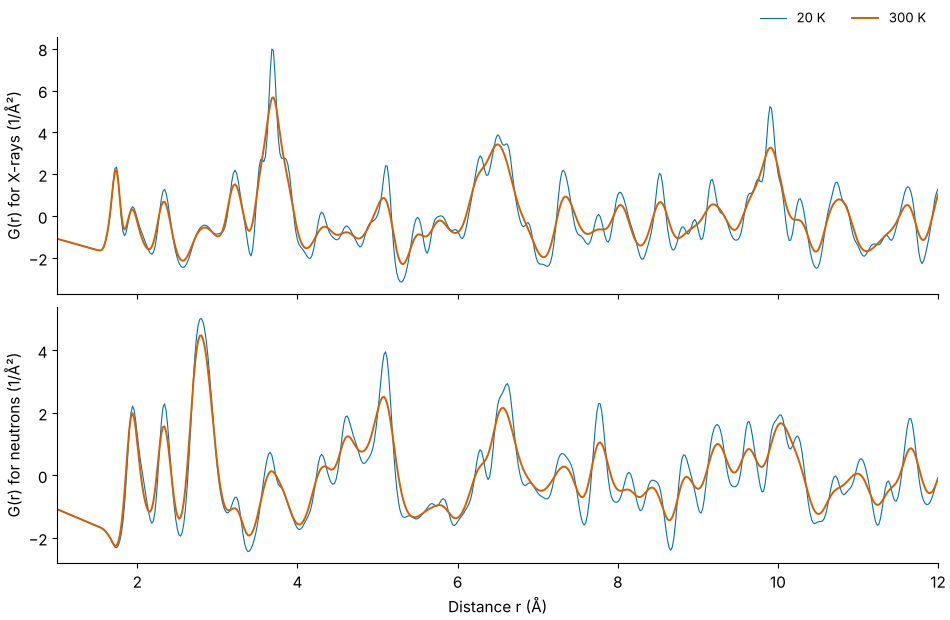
The reduced pair distribution function of S1 at 20 and 300 K, weighted for X-rays and for neutrons. The peaks' widths come from harmonic vibration alone, with no instrument's blur.

#### Kinetic energies and isotopes

An atom's kinetic energy K is half of its share of every mode's energy, and its mean force constant is its mass times its mean square angular frequency. K exceeds the classical 3kT/2 by an amount that, when hot, goes as the force constant over the mass, so among one element's sites the stiffest draws the heavy isotopes most. Modes too soft to count elsewhere are given their classical energy here. For a nominal isotope one unit heavier than the element's mean mass m, whether or not it has one, ln β = (K/kT − 3/2)/(m + 1), to first order in the mass. For the first site below at 300 K that is (54.647/25.852 − 1.5)/(16.00 + 1) = 36.11×10⁻³. Between two phases at equilibrium the difference of their 1000 ln β is the vibrational part of the fractionation, per thousand. In the heaviest elements the nucleus's size matters more.

| Element | Atoms | Nearest neighbour (Å) | K at 20 K (meV) | K at 300 K | K at 600 K | Force constant (N/m) | 1000 ln β at 300 K | At 600 K |
| --- | --- | --- | --- | --- | --- | --- | --- | --- |
| O | 2 | 1.752 | 41.102 | 54.647 | 86.372 | 233 | 36.11 | 10.03 |
| O | 2 | 1.774 | 44.660 | 56.669 | 87.443 | 261 | 40.71 | 11.25 |
| O | 2 | 1.746 | 40.037 | 53.801 | 85.857 | 219 | 34.18 | 9.44 |
| O | 2 | 1.725 | 40.126 | 54.056 | 86.049 | 225 | 34.77 | 9.66 |
| O | 2 | 1.724 | 41.727 | 55.457 | 86.874 | 247 | 37.95 | 10.60 |
| O | 2 | 1.709 | 42.154 | 55.523 | 86.941 | 250 | 38.10 | 10.68 |
| O | 2 | 1.644 | 39.441 | 55.166 | 87.008 | 255 | 37.29 | 10.75 |
| O | 2 | 1.731 | 41.661 | 54.951 | 86.553 | 238 | 36.80 | 10.24 |
| V | 2 | 1.644 | 37.489 | 53.818 | 86.074 | 725 | 11.20 | 3.17 |
| V | 2 | 1.709 | 37.541 | 53.761 | 86.012 | 718 | 11.16 | 3.15 |
| Cu | 2 | 1.946 | 16.031 | 41.596 | 79.009 | 148 | 1.69 | 0.44 |
| Cu | 1 | 1.899 | 20.066 | 43.317 | 79.932 | 244 | 2.72 | 0.71 |
| Y | 2 | 2.294 | 16.835 | 41.597 | 79.002 | 206 | 1.21 | 0.31 |

### Limits

As a test, six supercells were drawn from the harmonic phonons' own distribution of displacements, with zero-point motion. This is the rms force that the harmonic constants miss in them, as a share of the whole, at the first of 100, 300 and 600 K where it passes 40%. The test's supercell is smaller than the phonons', and has harmonic constants of its own. A large share need not shift an element's mean frequency much.

| T (K) | All atoms of S1 | O | V | Cu | Y |
| --- | --- | --- | --- | --- | --- |
| 300 | 22% | 21% | 19% | 40% | 24% |

The motion is harmonic, so the peaks are symmetric. These values have no error bar of their own. The potential has no spins, so magnetic order, its heat capacity and its coupling to the lattice are left out. For Cu in S1 40% of the rms force isn't harmonic at 300 K, so that element's motion is rough from there. No separate long-range electric term is added to the phonons, so the splitting of longitudinal from transverse optical modes is missing at Γ and rough near it.

## Optical properties of Y2V4Cu3O16 in polymorph S1

It is one ordered structure, in space group P-1.

#### Set-up

The cell has 25 atoms, and these vectors in Å, which fix the axes x, y and z and all fractional coordinates: a₁ = (5.1132, -0.0001, 0.0193); a₂ = (-2.3789, 6.0316, -0.0145); a₃ = (-1.7757, -2.6016, 9.3763). The ground state is that of r²SCAN+rVV10 in VASP, at 600 eV on a 5×4×3 mesh, with 227 valence electrons. A Hubbard U − J of 3.6 eV on the d shell of Cu is added, as calculated in VASP for this composition, chosen within the range tried to match HSE06's moment, and the structure is kept as it was relaxed, without a U and with the relaxation's own spins. The spins are in the lowest collinear order that was found for a cell of 25 atoms, with all parallel.

```
       N       E                     dE             d eps       ncg     rms          rms(c)
DAV:   1     0.726799698724E+04    0.72680E+04   -0.10646E+05 20166   0.307E+03
DAV:   2     0.166340240466E+04   -0.56046E+04   -0.53255E+04 21190   0.140E+03
DAV:   3     0.916815177286E+02   -0.15717E+04   -0.14747E+04 30572   0.893E+02
DAV:   4    -0.305203167213E+03   -0.39688E+03   -0.34921E+03 33846   0.539E+02
DAV:   5    -0.409063193425E+03   -0.10386E+03   -0.98338E+02 34048   0.329E+02
DAV:   6    -0.427918223792E+03   -0.18855E+02   -0.18606E+02 34032   0.143E+02    0.724E+01
DAV:   7    -0.292348849711E+03    0.13557E+03   -0.96298E+01 30432   0.171E+02    0.494E+01
DAV:   8    -0.298270909428E+03   -0.59221E+01   -0.17358E+02 32680   0.149E+02    0.525E+01
DAV:   9    -0.294350666396E+03    0.39202E+01   -0.31027E+01 32712   0.717E+01    0.466E+01
DAV:  10    -0.295301254065E+03   -0.95059E+00   -0.32344E+00 34096   0.183E+01    0.461E+01
DAV:  11    -0.285221295097E+03    0.10080E+02   -0.15957E+01 31416   0.923E+01    0.116E+01
DAV:  12    -0.285489895768E+03   -0.26860E+00   -0.43827E+00 32344   0.196E+01    0.112E+01
DAV:  13    -0.285425970675E+03    0.63925E-01   -0.65484E-01 33440   0.106E+01    0.833E+00
DAV:  14    -0.285434305545E+03   -0.83349E-02   -0.11260E-01 31904   0.403E+00    0.830E+00
DAV:  15    -0.285478917116E+03   -0.44612E-01   -0.14437E-01 32976   0.476E+00    0.748E+00
DAV:  16    -0.285469294663E+03    0.96225E-02   -0.33947E-02 29440   0.330E+00    0.722E+00
DAV:  17    -0.285593816914E+03   -0.12452E+00   -0.23250E-01 32088   0.874E+00    0.542E+00
DAV:  18    -0.285439506160E+03    0.15431E+00   -0.48554E-01 33152   0.131E+01    0.283E+00
DAV:  19    -0.285445836803E+03   -0.63306E-02   -0.16664E-01 33024   0.455E+00    0.332E+00
DAV:  20    -0.285415433952E+03    0.30403E-01   -0.87244E-02 32288   0.605E+00    0.136E+00
DAV:  21    -0.285412104865E+03    0.33291E-02   -0.33384E-02 33456   0.329E+00    0.437E-01
DAV:  22    -0.285412188550E+03   -0.83685E-04   -0.60122E-03 33456   0.135E+00    0.421E-01
DAV:  23    -0.285411708195E+03    0.48035E-03   -0.28229E-03 25960   0.155E+00    0.202E-01
DAV:  24    -0.285411828264E+03   -0.12007E-03   -0.24246E-03 32880   0.646E-01    0.811E-02
DAV:  25    -0.285411948964E+03   -0.12070E-03   -0.64035E-04 31792   0.769E-01    0.138E-01
DAV:  26    -0.285411876439E+03    0.72525E-04   -0.26401E-04 30968   0.255E-01    0.868E-02
DAV:  27    -0.285411850420E+03    0.26019E-04   -0.28321E-05 15768   0.143E-01    0.592E-02
DAV:  28    -0.285411853037E+03   -0.26170E-05   -0.11889E-04 24656   0.162E-01    0.332E-02
DAV:  29    -0.285411852129E+03    0.90783E-06   -0.31147E-05 15560   0.687E-02
   1 F= -.28541185E+03 E0= -.28541185E+03  d E =-.100900E-42  mag=     3.0000
```

Its density was then held while many empty bands were found on other meshes. ε₂ is the sum of the squared dipoles of all the vertical transitions at each energy, broadened by Gaussians of 0.1 eV, since tetrahedra need too much memory in so large a cell. This treats electrons and holes as independent, so it has no excitons, no local fields and no transitions that need a phonon. These are the optical run's main settings.

```
ENCUT = 600
NBANDS = 210
ISMEAR = 0
SIGMA = 0.1
ISPIN = 2
LDAU = True
LDAUL = -1 -1 2 -1
LDAUU = 0.0 0.0 3.6 0.0
METAGGA = R2SCAN
LUSE_VDW = True
BPARAM = 11.95
CPARAM = 0.0093
ICHARG = 11
LOPTICS = True
OMEGAMAX = 120
NEDOS = 12001
CSHIFT = 1e-06
```

#### Convergence

On the 4×3×2 mesh VASP's real part begins with the static tensor:

```
  frequency dependent      REAL DIELECTRIC FUNCTION (independent particle, no local field effects) density-density
     E(ev)        X           Y           Z
    0.000000    5.267629    4.929550    5.564057
```

On the 5×4×3 mesh VASP's real part begins with the static tensor:

```
  frequency dependent      REAL DIELECTRIC FUNCTION (independent particle, no local field effects) density-density
     E(ev)        X           Y           Z
    0.000000    5.285098    4.947362    5.581246
```

| Mesh | Distinct points | Bands | Complete to (eV) | Least direct gap (eV) | ε₁(0) along x | Along y | Along z | Mean |
| --- | --- | --- | --- | --- | --- | --- | --- | --- |
| 4×3×2 | 14 | 216 | 25.57 | 2.492 | 5.267 | 4.929 | 5.563 | 5.253 |
| 5×4×3 | 31 | 224 | 27.11 | 2.483 | 5.284 | 4.947 | 5.581 | 5.271 |

A run is complete up to its top band's lowest level, measured from the valence top. VASP rounds the number of bands up to suit its processors, so two meshes can have unlike numbers. The finer mesh is the one used from here on. As a check, the static limit was also summed directly from the dipoles at the mesh's points, as ε = 1 + (8π e²/V) Σ w r²/ΔE, where r² is the squared dipole as a mean over x, y and z, with e² = 14.400 eV Å, V = 289.30 Å³ and w each point's weight with its spins. That gives 5.271, against 5.271 from VASP. Up to 23 eV, where both runs are complete, this sum is 5.070 on the coarser mesh and 5.071 on the finer. The table shows how this sum and the oscillator strengths build up with the transitions' energy.

| Up to (eV) | ε₁(0) so far | Electrons' worth of strength |
| --- | --- | --- |
| 3 | 1.089 | 0.15 |
| 4 | 1.607 | 1.55 |
| 5 | 2.292 | 4.43 |
| 6 | 2.865 | 8.06 |
| 7 | 3.373 | 12.56 |
| 8 | 3.826 | 17.88 |
| 9 | 4.083 | 21.74 |
| 10 | 4.275 | 25.37 |
| 12 | 4.523 | 31.59 |
| 14 | 4.679 | 37.07 |
| 16 | 4.782 | 41.90 |
| 18 | 4.879 | 47.78 |
| 20 | 4.965 | 54.28 |
| 22 | 5.040 | 61.27 |
| 24 | 5.096 | 67.47 |
| 26 | 5.141 | 73.36 |
| 28 | 5.177 | 78.77 |
| 30 | 5.212 | 85.08 |
| all | 5.271 | 104.64 |

A complete set of bands would give about the cell's 227 electrons, so 122 are missing, all in transitions above 27.11 eV. One electron's strength at the energy ΔE adds (4π e² ħ²/mV)/ΔE² = 4.77 eV²/ΔE² to the static permittivity. So the permittivity here is too low, by at most 122 × 4.77/27.11² = 0.79, and by less as far as those transitions lie higher.

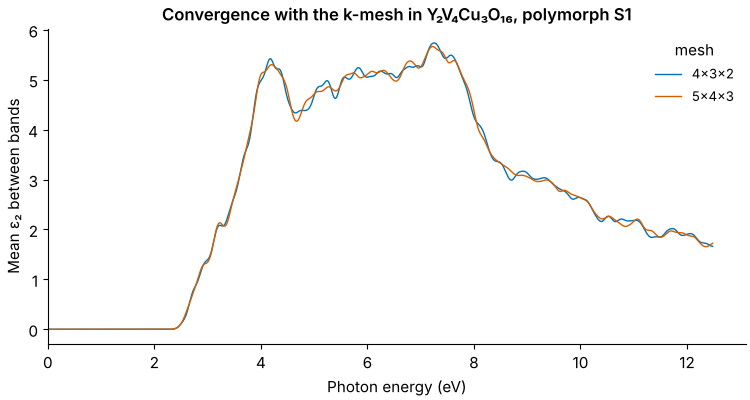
The mean ε₂ of transitions between bands on each k-mesh, as calculated, with no shift and no further smoothing.

#### The gap

The band edges were sought on the finer mesh and in a further run at the held density, at Γ and at the points where the band edges lay without a U. These are VASP's levels in eV round the gap, where the edges and the least direct gap lie.

```
 spin component 1
 k-point     2 :       0.0000    0.5000   -0.5000
  band No.  band energies     occupation
    114       2.8885      1.00000
    115       3.5228      1.00000
    116       6.2743      0.00000
    117       6.3554      0.00000
 spin component 2
 k-point     2 :       0.0000    0.5000   -0.5000
  band No.  band energies     occupation
    111       3.0143      1.00000
    112       3.0318      1.00000
    113       5.5333      0.00000
    114       5.7769      0.00000
 spin component 2
 k-point     1 :       0.0000    0.5000    0.3333
  band No.  band energies     occupation
    111       2.9759      1.00000
    112       3.0535      1.00000
    113       5.5369      0.00000
    114       5.7672      0.00000
```

So r²SCAN+rVV10+U has the valence top at (0, 0.5, -0.5), spin 1 and the conduction bottom at (0, 0.5, -0.5), spin 2, and its gap is 5.5333 − 3.5228 = 2.010 eV. The least direct gap is 2.483 eV, at (0, 0.5, 0.333), spin 2.

A semilocal functional tends to make gaps too narrow, so the levels were calculated again in the hybrid HSE06, with no U. A gap needs fewer k-points than a spectrum does. It was run at 500 eV on a 3×3×2 mesh, with the points where the band edges lay without a U added at no weight where the mesh lacks them. r²SCAN+U was run first with the same settings and no rVV10, to give the starting orbitals and a gap to compare with.

```
 spin component 1
 k-point     1 :       0.0000    0.0000    0.0000
  band No.  band energies     occupation
    114       2.8452      1.00000
    115       3.5283      1.00000
    116       6.2298      0.00000
    117       6.3284      0.00000
 k-point     2 :       0.3333    0.0000    0.0000
  band No.  band energies     occupation
    114       2.8460      1.00000
    115       3.2092      1.00000
    116       6.3584      0.00000
    117       6.3858      0.00000
 k-point     3 :       0.0000    0.3333    0.0000
  band No.  band energies     occupation
    114       2.9021      1.00000
    115       3.4562      1.00000
    116       6.2892      0.00000
    117       6.3583      0.00000
 k-point     4 :       0.3333    0.3333    0.0000
  band No.  band energies     occupation
    114       2.8728      1.00000
    115       3.1814      1.00000
    116       6.3391      0.00000
    117       6.4288      0.00000
 k-point     5 :      -0.3333    0.3333    0.0000
  band No.  band energies     occupation
    114       2.7848      1.00000
    115       3.1078      1.00000
    116       6.3369      0.00000
    117       6.4183      0.00000
 k-point     6 :       0.0000    0.0000    0.5000
  band No.  band energies     occupation
    114       2.9425      1.00000
    115       3.4487      1.00000
    116       6.1772      0.00000
    117       6.4223      0.00000
 k-point     7 :       0.3333    0.0000    0.5000
  band No.  band energies     occupation
    114       2.8482      1.00000
    115       3.2359      1.00000
    116       6.3337      0.00000
    117       6.4942      0.00000
 k-point     8 :       0.0000    0.3333    0.5000
  band No.  band energies     occupation
    114       2.9195      1.00000
    115       3.5128      1.00000
    116       6.2492      0.00000
    117       6.4050      0.00000
 k-point     9 :       0.3333    0.3333    0.5000
  band No.  band energies     occupation
    114       2.8666      1.00000
    115       3.2272      1.00000
    116       6.3505      0.00000
    117       6.4917      0.00000
 k-point    10 :      -0.3333    0.3333    0.5000
  band No.  band energies     occupation
    114       2.8029      1.00000
    115       3.0728      1.00000
    116       6.3859      0.00000
    117       6.4054      0.00000
 k-point    11 :       0.0000    0.5000   -0.5000
  band No.  band energies     occupation
    114       2.9032      1.00000
    115       3.5365      1.00000
    116       6.2911      0.00000
    117       6.3724      0.00000
 spin component 2
 k-point     1 :       0.0000    0.0000    0.0000
  band No.  band energies     occupation
    111       2.8758      1.00000
    112       2.9400      1.00000
    113       5.6368      0.00000
    114       5.8195      0.00000
 k-point     2 :       0.3333    0.0000    0.0000
  band No.  band energies     occupation
    111       2.7977      1.00000
    112       2.9868      1.00000
    113       5.6925      0.00000
    114       5.7366      0.00000
 k-point     3 :       0.0000    0.3333    0.0000
  band No.  band energies     occupation
    111       2.8832      1.00000
    112       3.0548      1.00000
    113       5.5889      0.00000
    114       5.7383      0.00000
 k-point     4 :       0.3333    0.3333    0.0000
  band No.  band energies     occupation
    111       2.8699      1.00000
    112       2.9209      1.00000
    113       5.6536      0.00000
    114       5.7435      0.00000
 k-point     5 :      -0.3333    0.3333    0.0000
  band No.  band energies     occupation
    111       2.8435      1.00000
    112       2.9842      1.00000
    113       5.6664      0.00000
    114       5.7541      0.00000
 k-point     6 :       0.0000    0.0000    0.5000
  band No.  band energies     occupation
    111       2.9236      1.00000
    112       3.0745      1.00000
    113       5.6437      0.00000
    114       5.8116      0.00000
 k-point     7 :       0.3333    0.0000    0.5000
  band No.  band energies     occupation
    111       2.9072      1.00000
    112       3.0415      1.00000
    113       5.6405      0.00000
    114       5.7647      0.00000
 k-point     8 :       0.0000    0.3333    0.5000
  band No.  band energies     occupation
    111       2.9864      1.00000
    112       3.0754      1.00000
    113       5.5614      0.00000
    114       5.8010      0.00000
 k-point     9 :       0.3333    0.3333    0.5000
  band No.  band energies     occupation
    111       2.8075      1.00000
    112       3.0646      1.00000
    113       5.6382      0.00000
    114       5.7447      0.00000
 k-point    10 :      -0.3333    0.3333    0.5000
  band No.  band energies     occupation
    111       2.8814      1.00000
    112       2.9971      1.00000
    113       5.6296      0.00000
    114       5.7475      0.00000
 k-point    11 :       0.0000    0.5000   -0.5000
  band No.  band energies     occupation
    111       3.0282      1.00000
    112       3.0457      1.00000
    113       5.5411      0.00000
    114       5.7813      0.00000
```

Its gap is 5.5411 − 3.5365 = 2.005 eV, and its least direct gap among these few points 2.486 eV. The hybrid then took these settings and cycles.

```
ENCUT = 500
NBANDS = 132
ISPIN = 2
GGA = PE
LHFCALC = True
HFSCREEN = 0.20787
PRECFOCK = Fast
```

```
       N       E                     dE             d eps       ncg     rms          rms(c)
DAV:   1    -0.247519030759E+03   -0.24752E+03   -0.41316E+00 10468   0.343E+01    0.423E+00
DAV:   2    -0.247318662232E+03    0.20037E+00   -0.53020E-01 10620   0.118E+01    0.223E+00
DAV:   3    -0.247346523087E+03   -0.27861E-01   -0.21104E-01 10988   0.643E+00    0.209E+00
DAV:   4    -0.247337739195E+03    0.87839E-02   -0.25577E-02  9884   0.285E+00    0.148E+00
DAV:   5    -0.247336361603E+03    0.13776E-02   -0.19341E-02  9192   0.158E+00    0.973E-01
DAV:   6    -0.247336258471E+03    0.10313E-03   -0.13551E-03  4500   0.905E-01    0.725E-01
DAV:   7    -0.247335691180E+03    0.56729E-03   -0.98604E-04  4376   0.688E-01    0.536E-01
DAV:   8    -0.247335588333E+03    0.10285E-03   -0.83299E-04  4080   0.451E-01
   1 F= -.24733559E+03 E0= -.24733559E+03  d E =-.171809E-20  mag=     3.0000
```

These are its levels at every point that was run.

```
 spin component 1
 k-point     1 :       0.0000    0.0000    0.0000
  band No.  band energies     occupation
    114       2.1828      1.00000
    115       2.9732      1.00000
    116       6.7347      0.00000
    117       6.8303      0.00000
 k-point     2 :       0.3333    0.0000    0.0000
  band No.  band energies     occupation
    114       2.2028      1.00000
    115       2.6410      1.00000
    116       6.8644      0.00000
    117       6.8987      0.00000
 k-point     3 :       0.0000    0.3333    0.0000
  band No.  band energies     occupation
    114       2.2302      1.00000
    115       2.9105      1.00000
    116       6.7910      0.00000
    117       6.8655      0.00000
 k-point     4 :       0.3333    0.3333    0.0000
  band No.  band energies     occupation
    114       2.2321      1.00000
    115       2.6152      1.00000
    116       6.8466      0.00000
    117       6.9408      0.00000
 k-point     5 :      -0.3333    0.3333    0.0000
  band No.  band energies     occupation
    114       2.1181      1.00000
    115       2.5321      1.00000
    116       6.8456      0.00000
    117       6.9329      0.00000
 k-point     6 :       0.0000    0.0000    0.5000
  band No.  band energies     occupation
    114       2.2742      1.00000
    115       2.8917      1.00000
    116       6.6727      0.00000
    117       6.9356      0.00000
 k-point     7 :       0.3333    0.0000    0.5000
  band No.  band energies     occupation
    114       2.1877      1.00000
    115       2.6703      1.00000
    116       6.8438      0.00000
    117       7.0039      0.00000
 k-point     8 :       0.0000    0.3333    0.5000
  band No.  band energies     occupation
    114       2.2281      1.00000
    115       2.9645      1.00000
    116       6.7452      0.00000
    117       6.9154      0.00000
 k-point     9 :       0.3333    0.3333    0.5000
  band No.  band energies     occupation
    114       2.2084      1.00000
    115       2.6580      1.00000
    116       6.8622      0.00000
    117       7.0054      0.00000
 k-point    10 :      -0.3333    0.3333    0.5000
  band No.  band energies     occupation
    114       2.1510      1.00000
    115       2.4959      1.00000
    116       6.9002      0.00000
    117       6.9203      0.00000
 k-point    11 :       0.0000    0.5000   -0.5000
  band No.  band energies     occupation
    114       2.1987      1.00000
    115       2.9909      1.00000
    116       6.7831      0.00000
    117       6.8835      0.00000
 spin component 2
 k-point     1 :       0.0000    0.0000    0.0000
  band No.  band energies     occupation
    111       2.2306      1.00000
    112       2.2818      1.00000
    113       5.9750      0.00000
    114       6.1899      0.00000
 k-point     2 :       0.3333    0.0000    0.0000
  band No.  band energies     occupation
    111       2.1337      1.00000
    112       2.3498      1.00000
    113       6.0311      0.00000
    114       6.0984      0.00000
 k-point     3 :       0.0000    0.3333    0.0000
  band No.  band energies     occupation
    111       2.1937      1.00000
    112       2.4310      1.00000
    113       5.9172      0.00000
    114       6.1039      0.00000
 k-point     4 :       0.3333    0.3333    0.0000
  band No.  band energies     occupation
    111       2.2354      1.00000
    112       2.2668      1.00000
    113       5.9891      0.00000
    114       6.0822      0.00000
 k-point     5 :      -0.3333    0.3333    0.0000
  band No.  band energies     occupation
    111       2.1994      1.00000
    112       2.3450      1.00000
    113       6.0012      0.00000
    114       6.0944      0.00000
 k-point     6 :       0.0000    0.0000    0.5000
  band No.  band energies     occupation
    111       2.2332      1.00000
    112       2.4448      1.00000
    113       5.9801      0.00000
    114       6.1821      0.00000
 k-point     7 :       0.3333    0.0000    0.5000
  band No.  band energies     occupation
    111       2.2556      1.00000
    112       2.4003      1.00000
    113       5.9805      0.00000
    114       6.1228      0.00000
 k-point     8 :       0.0000    0.3333    0.5000
  band No.  band energies     occupation
    111       2.3194      1.00000
    112       2.4396      1.00000
    113       5.8923      0.00000
    114       6.1454      0.00000
 k-point     9 :       0.3333    0.3333    0.5000
  band No.  band energies     occupation
    111       2.1558      1.00000
    112       2.4269      1.00000
    113       5.9726      0.00000
    114       6.0845      0.00000
 k-point    10 :      -0.3333    0.3333    0.5000
  band No.  band energies     occupation
    111       2.2308      1.00000
    112       2.3642      1.00000
    113       5.9707      0.00000
    114       6.0872      0.00000
 k-point    11 :       0.0000    0.5000   -0.5000
  band No.  band energies     occupation
    111       2.3638      1.00000
    112       2.4129      1.00000
    113       5.8676      0.00000
    114       6.1200      0.00000
```

The valence top lies at (0, 0.5, -0.5) in spin 1 and the conduction bottom at (0, 0.5, -0.5) in spin 2, so the gap is 5.8676 − 2.9909 = 2.877 eV. Among these points the least direct gap is 3.453 eV, at (0, 0.333, 0.5). At the same settings the hybrid thus changes the gap by +0.872 eV. Those settings, with no rVV10, a lower cutoff and fewer points, take the gap from r²SCAN+rVV10+U's 2.010 to 2.005 eV, which no error bar here covers. Against the gap of the spectrum's own bands, HSE06's lies 2.8767 − 2.0105 = 0.8662 eV higher. Moving all their empty levels up by that puts their least direct gap at 2.483 + 0.866 = 3.35 eV.

These are the gaps within each spin, from the levels of those two runs.

| Spin | r²SCAN+U (eV) | HSE06 (eV) | Change |
| --- | --- | --- | --- |
| 1 | 2.641 | 3.682 | +1.041 |
| 2 | 2.466 | 3.423 | +0.957 |

For an error bar both were run again on a 2×2×1 mesh. First r²SCAN+U, then HSE06:

```
 spin component 1
 k-point     5 :       0.0000    0.5000   -0.5000
  band No.  band energies     occupation
    114       2.9023      1.00000
    115       3.5342      1.00000
    116       6.2925      0.00000
    117       6.3742      0.00000
 spin component 2
 k-point     5 :       0.0000    0.5000   -0.5000
  band No.  band energies     occupation
    111       3.0274      1.00000
    112       3.0448      1.00000
    113       5.5431      0.00000
    114       5.7826      0.00000
```

```
 spin component 1
 k-point     5 :       0.0000    0.5000   -0.5000
  band No.  band energies     occupation
    114       2.1991      1.00000
    115       2.9929      1.00000
    116       6.7840      0.00000
    117       6.8867      0.00000
 spin component 2
 k-point     5 :       0.0000    0.5000   -0.5000
  band No.  band energies     occupation
    111       2.3651      1.00000
    112       2.4143      1.00000
    113       5.8693      0.00000
    114       6.1232      0.00000
```

Here the gaps are 5.5431 − 3.5342 = 2.009 eV and 5.8693 − 2.9929 = 2.876 eV, so the hybrid's change is +0.867 eV. HSE06's gaps on the two meshes differ by |2.8767 − 2.8764| = 0.0003 eV.

Spin–orbit coupling was left out, since without a U no p, d or f shell of arsenic or a heavier element makes up 5% of either band edge.

#### Which transitions are allowed

A transition's oscillator strength along an axis is f = ΔE |r|² / (ħ²/2m), with r the dipole between its two states, read from VASP's file WAVEDER. It is added up over degenerate levels, for one spin. ħ²/2m is 3.810 eV Å². Here and below, physical constants are CODATA's. V1 is the highest filled band and C1 the lowest empty one. Here a transition counts as allowed if f reaches 0.05 along some axis, as forbidden if it stays under 0.001, and as weak in between. These are the lowest at the points of the further run, among those from at most the 11 highest filled bands to at most the 7 lowest empty ones, with r²SCAN+rVV10+U's own energies.

At (0, 0.5, 0.333):

| ΔE (eV) | Spin | From | To | r² along x, y, z (Å²) | f along x | f along y | f along z | Kind |
| --- | --- | --- | --- | --- | --- | --- | --- | --- |
| 2.483 | 2 | V1 (O p 72% and Cu d 23%) | C1 (Cu d 55% and V d 32%) | 0.0098, 0.0128, 0.1117 | 0.0064 | 0.0084 | 0.0728 | allowed |
| 2.561 | 2 | V2 (O p 79% and Cu d 16%) | C1 (Cu d 55% and V d 32%) | 0.1031, 0.0132, 0.0289 | 0.0693 | 0.0089 | 0.0194 | allowed |
| 2.714 | 2 | V1 (O p 72% and Cu d 23%) | C2 (Cu d 64%, V d 21% and O p 12%) | 0.0118, 0.0274, 0.0269 | 0.0084 | 0.0195 | 0.0192 | weak |
| 2.772 | 2 | V1 (O p 72% and Cu d 23%) | C3 (Cu d 45%, V d 39% and O p 11%) | 0.0041, 0.0023, 0.1087 | 0.0030 | 0.0017 | 0.0791 | allowed |
| 2.788 | 1 | V1 (O p 67% and Cu d 24%) | C1 (V d 78% and O p 14%) | 0.0028, 0.0005, 0.4182 | 0.0021 | 0.0004 | 0.3060 | allowed |
| 2.789 | 2 | V3 (O p 84%) | C1 (Cu d 55% and V d 32%) | 0.0128, 0.0010, 0.0032 | 0.0094 | 0.0007 | 0.0024 | weak |
| 2.791 | 2 | V2 (O p 79% and Cu d 16%) | C2 (Cu d 64%, V d 21% and O p 12%) | 0.0271, 0.0033, 0.0002 | 0.0199 | 0.0024 | 0.0002 | weak |
| 2.832 | 2 | V4 (O p 80% and Cu d 15%) | C1 (Cu d 55% and V d 32%) | 0.0934, 0.0413, 0.0118 | 0.0694 | 0.0307 | 0.0088 | allowed |
| 2.850 | 2 | V2 (O p 79% and Cu d 16%) | C3 (Cu d 45%, V d 39% and O p 11%) | 0.0024, 0.0001, 0.0453 | 0.0018 | 0.0001 | 0.0339 | weak |
| 2.859 | 1 | V1 (O p 67% and Cu d 24%) | C2 (V d 78% and O p 15%) | 0.0004, 0.0013, 0.0091 | 0.0003 | 0.0010 | 0.0068 | weak |
| 2.878 | 2 | V5 (O p 67% and Cu d 25%) | C1 (Cu d 55% and V d 32%) | 0.0046, 0.0081, 0.0082 | 0.0035 | 0.0061 | 0.0062 | weak |
| 2.968 | 1 | V1 (O p 67% and Cu d 24%) | C3 (V d 77% and O p 15%) | 0.0686, 0.0007, 0.1960 | 0.0534 | 0.0006 | 0.1527 | allowed |

At (0, 0.5, -0.5):

| ΔE (eV) | Spin | From | To | r² along x, y, z (Å²) | f along x | f along y | f along z | Kind |
| --- | --- | --- | --- | --- | --- | --- | --- | --- |
| 2.501 | 2 | V1 (O p 72% and Cu d 23%) | C1 (Cu d 56% and V d 31%) | 0.0000, 0.0000, 0.0000 | 0.0000 | 0.0000 | 0.0000 | forbidden |
| 2.519 | 2 | V2 (O p 78% and Cu d 17%) | C1 (Cu d 56% and V d 31%) | 0.1171, 0.0229, 0.0876 | 0.0774 | 0.0152 | 0.0579 | allowed |
| 2.745 | 2 | V1 (O p 72% and Cu d 23%) | C2 (Cu d 70%, V d 15% and O p 11%) | 0.0180, 0.0448, 0.0000 | 0.0130 | 0.0323 | 0.0000 | weak |
| 2.752 | 1 | V1 (O p 68% and Cu d 24%) | C1 (V d 78% and O p 14%) | 0.0075, 0.0006, 0.5562 | 0.0054 | 0.0004 | 0.4017 | allowed |
| 2.763 | 2 | V2 (O p 78% and Cu d 17%) | C2 (Cu d 70%, V d 15% and O p 11%) | 0.0000, 0.0000, 0.0000 | 0.0000 | 0.0000 | 0.0000 | forbidden |
| 2.797 | 2 | V3 (O p 89%) | C1 (Cu d 56% and V d 31%) | 0.0000, 0.0000, 0.0000 | 0.0000 | 0.0000 | 0.0000 | forbidden |
| 2.803 | 2 | V4 (O p 81% and Cu d 14%) | C1 (Cu d 56% and V d 31%) | 0.0282, 0.0202, 0.0004 | 0.0208 | 0.0149 | 0.0003 | weak |
| 2.810 | 2 | V1 (O p 72% and Cu d 23%) | C3 (V d 44%, Cu d 38% and O p 13%) | 0.0138, 0.0019, 0.1803 | 0.0102 | 0.0014 | 0.1330 | allowed |
| 2.827 | 2 | V2 (O p 78% and Cu d 17%) | C3 (V d 44%, Cu d 38% and O p 13%) | 0.0000, 0.0000, 0.0000 | 0.0000 | 0.0000 | 0.0000 | forbidden |
| 2.833 | 1 | V1 (O p 68% and Cu d 24%) | C2 (V d 78% and O p 15%) | 0.0000, 0.0000, 0.0000 | 0.0000 | 0.0000 | 0.0000 | forbidden |
| 2.846 | 2 | V5 (O p 62% and Cu d 30%) | C1 (Cu d 56% and V d 31%) | 0.0813, 0.0255, 0.0277 | 0.0608 | 0.0191 | 0.0207 | allowed |
| 2.947 | 1 | V1 (O p 68% and Cu d 24%) | C3 (V d 77% and O p 15%) | 0.0804, 0.0007, 0.1610 | 0.0622 | 0.0005 | 0.1245 | allowed |

At Γ:

| ΔE (eV) | Spin | From | To | r² along x, y, z (Å²) | f along x | f along y | f along z | Kind |
| --- | --- | --- | --- | --- | --- | --- | --- | --- |
| 2.698 | 1 | V1 (O p 69% and Cu d 24%) | C1 (V d 82% and O p 12%) | 0.0140, 0.0920, 0.0576 | 0.0099 | 0.0651 | 0.0408 | allowed |
| 2.705 | 2 | V1 (O p 71% and Cu d 23%) | C1 (Cu d 56%, V d 29% and O p 11%) | 0.0000, 0.0000, 0.0000 | 0.0000 | 0.0000 | 0.0000 | forbidden |
| 2.767 | 2 | V2 (O p 71% and Cu d 25%) | C1 (Cu d 56%, V d 29% and O p 11%) | 0.0044, 0.0579, 0.1392 | 0.0032 | 0.0421 | 0.1011 | allowed |
| 2.798 | 1 | V1 (O p 69% and Cu d 24%) | C2 (V d 79% and O p 14%) | 0.0000, 0.0000, 0.0000 | 0.0000 | 0.0000 | 0.0000 | forbidden |
| 2.875 | 2 | V3 (O p 90%) | C1 (Cu d 56%, V d 29% and O p 11%) | 0.0000, 0.0000, 0.0000 | 0.0000 | 0.0000 | 0.0000 | forbidden |
| 2.889 | 2 | V1 (O p 71% and Cu d 23%) | C2 (Cu d 63% and V d 22%) | 0.0002, 0.0180, 0.0138 | 0.0002 | 0.0137 | 0.0104 | weak |
| 2.947 | 1 | V1 (O p 69% and Cu d 24%) | C3 (V d 80% and O p 13%) | 0.0116, 0.2184, 0.1112 | 0.0089 | 0.1689 | 0.0860 | allowed |
| 2.952 | 2 | V2 (O p 71% and Cu d 25%) | C2 (Cu d 63% and V d 22%) | 0.0000, 0.0000, 0.0000 | 0.0000 | 0.0000 | 0.0000 | forbidden |
| 2.957 | 2 | V4 (O p 71% and Cu d 22%) | C1 (Cu d 56%, V d 29% and O p 11%) | 0.0926, 0.0643, 0.0095 | 0.0719 | 0.0499 | 0.0074 | allowed |
| 2.969 | 2 | V1 (O p 71% and Cu d 23%) | C3 (Cu d 41%, V d 38% and O p 17%) | 0.0801, 0.0056, 0.0742 | 0.0624 | 0.0043 | 0.0579 | allowed |
| 3.002 | 2 | V5 (O p 91%) | C1 (Cu d 56%, V d 29% and O p 11%) | 0.0000, 0.0000, 0.0000 | 0.0000 | 0.0000 | 0.0000 | forbidden |
| 3.032 | 2 | V2 (O p 71% and Cu d 25%) | C3 (Cu d 41%, V d 38% and O p 17%) | 0.0000, 0.0000, 0.0000 | 0.0000 | 0.0000 | 0.0000 | forbidden |

The lowest transition, at (0, 0.5, 0.333), goes from O p 72% and Cu d 23% to Cu d 55% and V d 32%. It is allowed, with f = 0.073 along z.

#### The spectrum

These are rows of VASP's imaginary part, every 0.1 eV and then every 0.5, on the 5×4×3 mesh, from just under the gap, before any shift.

```
  frequency dependent IMAGINARY DIELECTRIC FUNCTION (independent particle, no local field effects) density-density
     E(ev)      X         Y         Z
    2.200000    0.000001    0.000002    0.000016
    2.300000    0.000200    0.000184    0.001984
    2.400000    0.006409    0.003773    0.042507
    2.500000    0.058251    0.027381    0.253132
    2.600000    0.173766    0.110577    0.748803
    2.700000    0.305132    0.269292    1.328063
    2.800000    0.611702    0.498476    1.742684
    2.900000    0.893721    0.862651    2.014987
    3.000000    1.052471    1.258681    1.758461
    3.100000    1.327043    1.793151    1.946373
    3.200000    1.600114    2.097870    2.638090
    3.300000    1.590714    1.799547    2.836352
    3.400000    1.814489    1.775264    3.135805
    3.500000    2.426650    2.268794    3.358170
    3.600000    2.735630    2.930853    3.536337
    3.700000    3.304990    3.434475    3.719495
    3.800000    4.008097    3.933566    4.013576
    3.900000    4.696756    4.363298    4.656172
    4.000000    5.258766    4.751948    5.297422
    4.100000    5.419276    4.938674    5.149568
    4.200000    5.950334    4.871906    5.109879
    4.300000    5.953130    4.779520    4.992680
    4.400000    5.587576    4.727401    4.878452
    4.500000    5.324820    4.448378    4.576048
    4.600000    4.862186    3.868186    4.169787
    4.700000    5.058398    3.575172    3.925445
    4.800000    5.448554    3.737895    4.190404
    4.900000    5.654043    3.773141    4.435760
    5.000000    5.393461    3.700398    5.079397
    5.100000    5.018717    3.644441    5.611489
    5.200000    5.030189    3.843689    5.572173
    5.300000    4.995958    3.999194    5.587194
    5.400000    4.905619    4.037322    5.390190
    5.500000    5.033087    4.104738    5.542155
    5.600000    4.968708    4.327116    5.950622
    5.700000    4.870013    4.389238    6.152976
    5.800000    4.772809    4.337551    6.151348
    5.900000    4.653742    4.363557    6.089607
    6.000000    4.634774    4.445492    6.247131
    6.100000    4.605843    4.385501    6.533978
    6.200000    4.592681    4.145785    6.727161
    6.300000    4.708429    4.136261    6.730400
    6.400000    4.721446    4.007962    6.584268
    6.500000    4.775946    3.874003    6.288726
    6.600000    5.136164    3.890726    6.056874
    6.700000    5.460049    4.113099    6.282692
    6.800000    5.510545    4.176125    6.466950
    6.900000    5.615540    4.213418    5.992445
    7.000000    5.975558    4.211252    5.581743
    7.100000    6.521263    4.340011    5.576217
    7.200000    7.121787    4.357459    5.511797
    7.300000    7.108395    4.406253    5.340481
    7.400000    6.897408    4.592053    5.143475
    7.500000    6.417423    4.538769    5.164262
    7.600000    6.020960    4.687762    5.425650
    7.700000    5.587882    4.754038    5.516931
    7.800000    5.026404    4.903508    5.168610
    7.900000    4.634796    5.136701    4.664056
    8.000000    4.207068    4.834769    4.111384
    8.100000    3.731962    4.396621    3.768023
    8.200000    3.599537    4.070015    3.672410
    8.300000    3.392818    3.689306    3.556331
    8.400000    3.330274    3.423007    3.453781
    8.500000    3.237656    3.322932    3.403912
    8.600000    3.180417    3.278442    3.307358
    8.700000    3.078144    3.150015    3.277297
    8.800000    2.872600    3.075640    3.321677
    8.900000    2.762103    3.092428    3.386789
    9.000000    2.697296    3.099633    3.377336
    9.100000    2.610201    3.191537    3.189660
    9.200000    2.617029    3.293400    2.963955
    9.300000    2.692788    3.454144    2.826052
    9.400000    2.735859    3.447931    2.777513
    9.500000    2.672593    3.347790    2.671881
    9.600000    2.523214    3.228722    2.547135
    9.700000    2.502278    3.322008    2.524698
    9.800000    2.458904    3.250714    2.456755
    9.900000    2.393525    3.276197    2.371671
   10.000000    2.391682    3.281291    2.223936
   10.100000    2.415242    3.150276    2.182580
   10.200000    2.292618    2.922717    2.152831
   10.300000    2.155606    2.670718    2.054195
   10.400000    2.041226    2.544662    2.041045
   10.500000    2.102634    2.612652    2.048823
   10.600000    2.143038    2.539418    2.008279
   10.700000    2.009503    2.499691    1.941226
   10.800000    1.910948    2.434292    1.879527
   10.900000    1.844537    2.450881    1.946133
   11.000000    1.909546    2.517348    2.062236
   11.100000    2.031025    2.396788    2.149837
   11.200000    1.938807    2.048611    2.118107
   11.300000    1.912088    1.973062    2.053436
   11.400000    1.847306    1.990972    1.906420
   11.500000    1.774293    1.944939    1.824732
   11.600000    1.784935    2.007857    1.916007
   11.700000    1.763123    2.118834    2.017938
   11.800000    1.769704    2.143951    1.912664
   11.900000    1.769639    2.099688    1.937469
   12.000000    1.707835    2.026371    1.940234
   12.100000    1.700927    1.999847    1.898914
   12.200000    1.674712    1.903823    1.770910
   12.300000    1.640913    1.685749    1.700963
   12.400000    1.762437    1.582341    1.659776
   12.500000    1.899764    1.619527    1.672075
   13.000000    1.742390    1.630243    1.626507
   13.500000    1.439935    1.378773    1.600145
   14.000000    1.367765    1.334302    1.305869
   14.500000    1.153006    1.281279    1.117075
   15.000000    1.243358    1.316826    1.113501
   15.500000    1.181923    1.204800    1.119712
   16.000000    1.190070    1.365346    1.203071
   16.500000    1.256079    1.337149    1.288632
   17.000000    1.286887    1.356715    1.273556
   17.500000    1.304801    1.295615    1.294486
   18.000000    1.318217    1.261219    1.324838
   18.500000    1.301214    1.340324    1.249981
   19.000000    1.258808    1.265531    1.305807
   19.500000    1.258002    1.264958    1.299974
   20.000000    1.187559    1.266670    1.160799
   20.500000    1.215307    1.403270    1.215815
   21.000000    1.344669    1.460165    1.334860
   21.500000    1.178491    1.096833    1.168209
   22.000000    1.138712    1.191450    1.085253
   22.500000    1.119555    1.123775    1.017131
   23.000000    1.023375    0.973932    0.974725
   23.500000    0.946871    0.854588    0.942269
   24.000000    1.032460    0.838864    1.095769
```

Every transition under 30 eV was moved up by the 0.866 eV that brings the gap to HSE06's, with its dipole kept, and ε₁ was found again. That takes the mean static permittivity from 5.27 to 4.76, with principal values from 4.48 to 5.03.

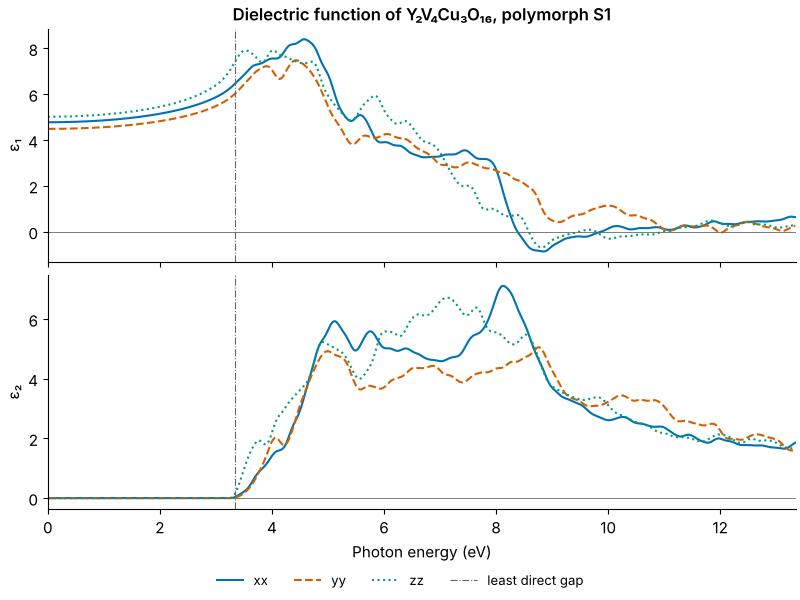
The real (top) and imaginary (bottom) diagonal parts of the dielectric tensor from independent transitions in r²SCAN+rVV10+U, moved up by 0.87 eV to HSE06's gap, smoothed by 0.05 eV.

The table gives the tensor that results, in the axes above, each value as a mean over 0.02 eV. The complex index is n + ik = √ε, the absorption coefficient is α = 4πk/λ, and the reflectance face on is |(√ε − 1)/(√ε + 1)|². In the table n, k and α are those of the mean of the tensor's diagonal, and R is the mean over its three principal polarisations.

| Energy (eV) | ε₁ xx | ε₁ yy | ε₁ zz | ε₁ xy | ε₁ xz | ε₁ yz | ε₂ xx | ε₂ yy | ε₂ zz | ε₂ xy | ε₂ xz | ε₂ yz | n | k | α (1/µm) | R (%) |
| --- | --- | --- | --- | --- | --- | --- | --- | --- | --- | --- | --- | --- | --- | --- | --- | --- |
| 0.0 | 4.78 | 4.49 | 5.02 | -0.04 | 0.05 | 0.05 | 0.00 | 0.00 | 0.00 | 0.00 | 0.00 | 0.00 | 2.182 | 0.000 | 0.00 | 13.8 |
| 0.5 | 4.80 | 4.51 | 5.04 | -0.05 | 0.05 | 0.05 | 0.00 | 0.00 | 0.00 | 0.00 | 0.00 | 0.00 | 2.187 | 0.000 | 0.00 | 13.9 |
| 1.0 | 4.86 | 4.56 | 5.11 | -0.05 | 0.05 | 0.05 | 0.00 | 0.00 | 0.00 | 0.00 | 0.00 | 0.00 | 2.201 | 0.000 | 0.00 | 14.1 |
| 1.5 | 4.97 | 4.66 | 5.24 | -0.05 | 0.06 | 0.05 | 0.00 | 0.00 | 0.00 | 0.00 | 0.00 | 0.00 | 2.227 | 0.000 | 0.00 | 14.4 |
| 2.0 | 5.15 | 4.82 | 5.45 | -0.05 | 0.06 | 0.05 | 0.00 | 0.00 | 0.00 | 0.00 | 0.00 | 0.00 | 2.268 | 0.000 | 0.00 | 15.0 |
| 2.4 | 5.36 | 5.01 | 5.71 | -0.06 | 0.07 | 0.05 | 0.00 | 0.00 | 0.00 | 0.00 | 0.00 | 0.00 | 2.315 | 0.000 | 0.00 | 15.7 |
| 2.5 | 5.42 | 5.07 | 5.79 | -0.06 | 0.07 | 0.05 | 0.00 | 0.00 | 0.00 | 0.00 | 0.00 | 0.00 | 2.330 | 0.000 | 0.00 | 15.9 |
| 2.6 | 5.49 | 5.14 | 5.88 | -0.06 | 0.07 | 0.05 | 0.00 | 0.00 | 0.00 | 0.00 | 0.00 | 0.00 | 2.346 | 0.000 | 0.00 | 16.2 |
| 2.7 | 5.57 | 5.21 | 5.98 | -0.06 | 0.07 | 0.05 | 0.00 | 0.00 | 0.00 | 0.00 | 0.00 | 0.00 | 2.364 | 0.000 | 0.00 | 16.4 |
| 2.8 | 5.66 | 5.29 | 6.10 | -0.06 | 0.07 | 0.05 | 0.00 | 0.00 | 0.00 | 0.00 | 0.00 | 0.00 | 2.384 | 0.000 | 0.00 | 16.7 |
| 2.9 | 5.76 | 5.38 | 6.23 | -0.07 | 0.08 | 0.05 | 0.00 | 0.00 | 0.00 | 0.00 | 0.00 | 0.00 | 2.406 | 0.000 | 0.00 | 17.0 |
| 3.0 | 5.87 | 5.48 | 6.39 | -0.07 | 0.08 | 0.05 | 0.00 | 0.00 | 0.00 | 0.00 | 0.00 | 0.00 | 2.432 | 0.000 | 0.00 | 17.4 |
| 3.1 | 6.00 | 5.60 | 6.59 | -0.07 | 0.09 | 0.06 | 0.00 | 0.00 | 0.00 | 0.00 | 0.00 | 0.00 | 2.462 | 0.000 | 0.00 | 17.8 |
| 3.2 | 6.16 | 5.75 | 6.85 | -0.06 | 0.11 | 0.07 | 0.00 | 0.00 | 0.00 | 0.00 | 0.00 | 0.00 | 2.501 | 0.000 | 0.00 | 18.3 |
| 3.3 | 6.36 | 5.93 | 7.24 | -0.05 | 0.13 | 0.09 | 0.00 | 0.00 | 0.00 | 0.00 | 0.00 | 0.00 | 2.551 | 0.000 | 0.00 | 19.0 |
| 3.4 | 6.60 | 6.16 | 7.69 | -0.04 | 0.13 | 0.10 | 0.09 | 0.05 | 0.39 | 0.03 | 0.08 | 0.09 | 2.611 | 0.034 | 1.16 | 19.9 |
| 3.5 | 6.83 | 6.43 | 7.95 | -0.04 | 0.07 | 0.02 | 0.21 | 0.16 | 0.97 | 0.07 | 0.11 | 0.16 | 2.660 | 0.084 | 2.98 | 20.6 |
| 3.6 | 7.12 | 6.70 | 7.87 | -0.08 | 0.04 | -0.08 | 0.38 | 0.34 | 1.51 | 0.15 | 0.06 | 0.14 | 2.692 | 0.138 | 5.04 | 21.1 |
| 3.7 | 7.30 | 6.97 | 7.68 | -0.21 | 0.10 | -0.14 | 0.74 | 0.62 | 1.85 | 0.19 | 0.10 | 0.12 | 2.712 | 0.197 | 7.40 | 21.5 |
| 3.8 | 7.32 | 7.13 | 7.34 | -0.37 | -0.03 | -0.28 | 0.95 | 0.99 | 1.97 | 0.11 | 0.16 | 0.08 | 2.706 | 0.241 | 9.27 | 21.6 |
| 3.9 | 7.47 | 7.26 | 7.53 | -0.42 | -0.14 | -0.39 | 1.12 | 1.40 | 1.70 | -0.08 | 0.07 | -0.14 | 2.737 | 0.257 | 10.18 | 21.9 |
| 4.0 | 7.58 | 7.11 | 8.00 | -0.30 | -0.16 | -0.33 | 1.43 | 1.96 | 2.19 | -0.24 | -0.16 | -0.43 | 2.771 | 0.336 | 13.60 | 22.6 |
| 4.1 | 7.53 | 6.63 | 7.77 | -0.24 | 0.09 | -0.03 | 1.61 | 2.05 | 2.74 | -0.16 | -0.28 | -0.64 | 2.732 | 0.390 | 16.22 | 22.4 |
| 4.2 | 7.76 | 6.74 | 7.67 | -0.31 | 0.25 | 0.30 | 1.62 | 1.71 | 2.90 | -0.28 | -0.16 | -0.51 | 2.745 | 0.378 | 16.09 | 22.5 |
| 4.3 | 8.17 | 7.24 | 7.58 | -0.18 | 0.31 | 0.37 | 2.04 | 1.92 | 3.23 | -0.44 | -0.03 | -0.34 | 2.802 | 0.428 | 18.64 | 23.5 |
| 4.4 | 8.16 | 7.51 | 7.45 | 0.06 | 0.28 | 0.52 | 2.55 | 2.49 | 3.40 | -0.43 | 0.08 | -0.24 | 2.821 | 0.499 | 22.25 | 24.1 |
| 4.5 | 8.33 | 7.44 | 7.37 | 0.17 | 0.27 | 0.50 | 2.87 | 3.13 | 3.64 | -0.31 | 0.15 | 0.14 | 2.834 | 0.567 | 25.86 | 24.6 |
| 4.6 | 8.43 | 7.24 | 7.34 | 0.24 | 0.22 | 0.13 | 3.58 | 3.60 | 3.81 | -0.18 | 0.32 | 0.23 | 2.843 | 0.644 | 30.04 | 25.1 |
| 4.7 | 8.25 | 6.97 | 7.44 | 0.29 | -0.04 | -0.11 | 4.20 | 4.09 | 4.14 | -0.04 | 0.44 | 0.01 | 2.843 | 0.729 | 34.71 | 25.7 |
| 4.8 | 7.93 | 6.58 | 7.29 | 0.28 | -0.34 | -0.04 | 4.95 | 4.50 | 4.96 | 0.28 | 0.24 | -0.42 | 2.827 | 0.849 | 41.32 | 26.4 |
| 4.9 | 7.25 | 6.07 | 6.40 | -0.23 | -0.39 | 0.43 | 5.30 | 4.84 | 5.29 | 0.51 | 0.01 | -0.50 | 2.731 | 0.942 | 46.78 | 26.3 |
| 5.0 | 6.93 | 5.45 | 5.94 | -0.54 | -0.44 | 0.64 | 5.62 | 4.96 | 5.15 | 0.10 | -0.40 | -0.20 | 2.660 | 0.985 | 49.93 | 26.0 |
| 5.1 | 6.17 | 4.97 | 5.57 | -0.44 | 0.10 | 0.69 | 6.00 | 4.82 | 5.05 | -0.10 | -0.71 | -0.03 | 2.574 | 1.027 | 53.10 | 25.6 |
| 5.2 | 5.40 | 4.64 | 5.33 | -0.56 | 0.44 | 0.77 | 5.80 | 4.76 | 4.96 | -0.20 | -0.42 | 0.25 | 2.490 | 1.038 | 54.71 | 24.9 |
| 5.3 | 5.05 | 4.21 | 5.01 | -0.47 | 0.55 | 0.56 | 5.51 | 4.67 | 4.81 | -0.61 | -0.27 | 0.63 | 2.414 | 1.035 | 55.57 | 24.0 |
| 5.4 | 4.75 | 3.78 | 4.82 | -0.11 | 0.64 | 0.06 | 5.16 | 4.25 | 4.44 | -0.65 | -0.07 | 0.65 | 2.331 | 0.990 | 54.19 | 22.8 |
| 5.5 | 5.00 | 3.85 | 4.98 | 0.00 | 0.71 | -0.13 | 4.86 | 3.72 | 4.04 | -0.61 | 0.17 | 0.31 | 2.329 | 0.903 | 50.33 | 21.7 |
| 5.6 | 5.13 | 4.18 | 5.46 | 0.17 | 0.58 | -0.03 | 5.21 | 3.61 | 3.98 | -0.62 | 0.44 | 0.10 | 2.391 | 0.893 | 50.66 | 22.1 |
| 5.7 | 4.81 | 4.20 | 5.69 | 0.33 | 0.35 | 0.10 | 5.57 | 3.79 | 4.28 | -0.52 | 0.58 | 0.08 | 2.406 | 0.944 | 54.56 | 22.9 |
| 5.8 | 4.22 | 4.10 | 5.95 | 0.46 | 0.09 | 0.14 | 5.61 | 3.75 | 4.57 | -0.37 | 0.59 | 0.13 | 2.388 | 0.972 | 57.14 | 23.2 |
| 5.9 | 3.87 | 4.10 | 5.89 | 0.49 | -0.06 | 0.12 | 5.24 | 3.67 | 5.34 | -0.19 | 0.40 | 0.14 | 2.372 | 1.001 | 59.88 | 23.3 |
| 6.0 | 3.92 | 4.26 | 5.25 | 0.46 | -0.06 | 0.16 | 5.00 | 3.68 | 5.63 | 0.04 | 0.29 | 0.10 | 2.347 | 1.016 | 61.77 | 23.2 |
| 6.1 | 3.87 | 4.26 | 4.96 | 0.22 | -0.03 | 0.21 | 5.05 | 3.91 | 5.57 | 0.14 | 0.19 | 0.18 | 2.333 | 1.038 | 64.17 | 23.4 |
| 6.2 | 3.75 | 4.13 | 4.69 | 0.12 | 0.06 | 0.14 | 4.93 | 4.01 | 5.53 | 0.04 | 0.20 | 0.26 | 2.300 | 1.049 | 65.92 | 23.2 |
| 6.3 | 3.77 | 4.07 | 4.74 | 0.09 | 0.01 | 0.05 | 4.95 | 4.05 | 5.37 | 0.02 | 0.26 | 0.22 | 2.298 | 1.042 | 66.55 | 23.1 |
| 6.4 | 3.58 | 4.06 | 4.88 | 0.08 | -0.02 | 0.04 | 5.05 | 4.18 | 5.70 | 0.00 | 0.17 | 0.15 | 2.309 | 1.078 | 69.94 | 23.7 |
| 6.5 | 3.39 | 3.85 | 4.58 | 0.03 | 0.08 | 0.10 | 4.91 | 4.37 | 6.04 | -0.02 | 0.20 | 0.08 | 2.278 | 1.121 | 73.82 | 24.0 |
| 6.6 | 3.33 | 3.63 | 4.23 | 0.03 | 0.01 | 0.21 | 4.86 | 4.37 | 6.19 | -0.10 | 0.30 | 0.09 | 2.245 | 1.144 | 76.55 | 24.0 |
| 6.7 | 3.23 | 3.51 | 3.93 | 0.11 | -0.10 | 0.29 | 4.72 | 4.34 | 6.11 | -0.09 | 0.21 | 0.22 | 2.207 | 1.146 | 77.82 | 23.8 |
| 6.8 | 3.26 | 3.39 | 3.88 | 0.03 | -0.06 | 0.24 | 4.64 | 4.41 | 6.14 | -0.02 | 0.11 | 0.32 | 2.199 | 1.151 | 79.33 | 23.7 |
| 6.9 | 3.27 | 3.16 | 3.78 | -0.03 | 0.00 | 0.23 | 4.63 | 4.46 | 6.34 | -0.15 | 0.04 | 0.41 | 2.187 | 1.176 | 82.21 | 24.0 |
| 7.0 | 3.28 | 2.90 | 3.47 | 0.08 | 0.17 | 0.12 | 4.58 | 4.28 | 6.61 | -0.29 | -0.01 | 0.51 | 2.156 | 1.196 | 84.83 | 24.0 |
| 7.1 | 3.38 | 2.93 | 3.02 | 0.28 | 0.41 | 0.00 | 4.63 | 4.12 | 6.74 | -0.25 | 0.17 | 0.55 | 2.138 | 1.207 | 86.89 | 24.1 |
| 7.2 | 3.36 | 2.84 | 2.55 | 0.32 | 0.38 | -0.12 | 4.72 | 4.12 | 6.69 | -0.09 | 0.54 | 0.58 | 2.105 | 1.230 | 89.75 | 24.3 |
| 7.3 | 3.38 | 2.79 | 2.17 | 0.29 | 0.07 | -0.29 | 4.73 | 3.95 | 6.50 | -0.02 | 0.73 | 0.52 | 2.068 | 1.223 | 90.49 | 24.0 |
| 7.4 | 3.56 | 2.91 | 1.96 | 0.31 | -0.18 | -0.37 | 4.88 | 3.85 | 6.19 | 0.02 | 0.60 | 0.43 | 2.064 | 1.205 | 90.36 | 23.9 |
| 7.5 | 3.53 | 3.06 | 2.04 | 0.29 | -0.19 | -0.45 | 5.27 | 3.97 | 6.08 | 0.18 | 0.51 | 0.39 | 2.090 | 1.221 | 92.82 | 24.4 |
| 7.6 | 3.27 | 2.97 | 1.88 | 0.07 | -0.23 | -0.65 | 5.48 | 4.14 | 6.38 | 0.21 | 0.58 | 0.24 | 2.084 | 1.279 | 98.53 | 25.3 |
| 7.7 | 3.16 | 2.88 | 1.22 | 0.02 | -0.43 | -0.58 | 5.52 | 4.20 | 6.38 | 0.04 | 0.62 | -0.06 | 2.038 | 1.316 | 102.74 | 25.9 |
| 7.8 | 3.19 | 2.76 | 0.90 | 0.13 | -0.67 | -0.44 | 5.73 | 4.22 | 5.80 | 0.00 | 0.50 | -0.06 | 2.001 | 1.312 | 103.71 | 25.9 |
| 7.9 | 3.12 | 2.77 | 1.04 | 0.14 | -0.83 | -0.55 | 6.14 | 4.23 | 5.58 | 0.02 | 0.23 | -0.15 | 2.013 | 1.321 | 105.75 | 26.2 |
| 8.0 | 2.80 | 2.67 | 0.95 | 0.27 | -0.77 | -0.50 | 6.75 | 4.37 | 5.57 | 0.07 | -0.12 | -0.35 | 2.012 | 1.382 | 112.08 | 27.1 |
| 8.1 | 1.94 | 2.56 | 0.78 | 0.24 | -0.52 | -0.37 | 7.18 | 4.34 | 5.47 | 0.34 | -0.26 | -0.57 | 1.961 | 1.445 | 118.60 | 27.7 |
| 8.2 | 1.11 | 2.57 | 0.65 | -0.10 | -0.41 | -0.08 | 7.03 | 4.49 | 5.25 | 0.49 | -0.25 | -0.73 | 1.900 | 1.472 | 122.34 | 28.1 |
| 8.3 | 0.39 | 2.31 | 0.71 | -0.41 | -0.36 | 0.34 | 6.80 | 4.59 | 5.13 | 0.22 | -0.29 | -0.58 | 1.838 | 1.498 | 126.03 | 28.7 |
| 8.4 | -0.08 | 2.25 | 0.76 | -0.38 | -0.25 | 0.33 | 6.25 | 4.56 | 5.22 | -0.11 | -0.38 | -0.23 | 1.790 | 1.493 | 127.08 | 28.8 |
| 8.5 | -0.40 | 2.11 | 0.49 | -0.18 | -0.10 | 0.24 | 5.91 | 4.73 | 5.51 | -0.32 | -0.36 | -0.27 | 1.756 | 1.534 | 132.13 | 29.7 |
| 8.6 | -0.74 | 1.93 | -0.12 | 0.09 | 0.03 | 0.38 | 5.39 | 4.76 | 5.42 | -0.25 | -0.33 | -0.25 | 1.668 | 1.557 | 135.74 | 30.7 |
| 8.7 | -0.82 | 1.72 | -0.53 | 0.02 | 0.13 | 0.50 | 4.86 | 5.01 | 5.01 | -0.09 | -0.21 | -0.13 | 1.595 | 1.555 | 137.13 | 31.3 |
| 8.8 | -0.84 | 1.11 | -0.72 | -0.01 | 0.13 | 0.55 | 4.50 | 5.09 | 4.47 | -0.22 | -0.10 | 0.13 | 1.506 | 1.556 | 138.77 | 31.8 |
| 8.9 | -0.88 | 0.63 | -0.61 | 0.13 | 0.13 | 0.39 | 4.01 | 4.67 | 3.95 | -0.27 | -0.04 | 0.33 | 1.403 | 1.501 | 135.42 | 30.9 |
| 9.0 | -0.60 | 0.49 | -0.35 | 0.24 | 0.13 | 0.18 | 3.68 | 4.28 | 3.73 | -0.20 | 0.04 | 0.39 | 1.369 | 1.424 | 129.88 | 28.7 |
| 9.1 | -0.51 | 0.40 | -0.25 | 0.27 | 0.06 | 0.02 | 3.52 | 3.94 | 3.64 | -0.10 | 0.14 | 0.33 | 1.338 | 1.382 | 127.50 | 27.7 |
| 9.2 | -0.33 | 0.45 | -0.18 | 0.25 | -0.03 | -0.07 | 3.36 | 3.58 | 3.52 | -0.05 | 0.12 | 0.25 | 1.317 | 1.325 | 123.51 | 26.2 |
| 9.3 | -0.26 | 0.62 | -0.10 | 0.24 | -0.04 | -0.14 | 3.31 | 3.38 | 3.43 | -0.01 | 0.10 | 0.11 | 1.316 | 1.283 | 120.90 | 25.2 |
| 9.4 | -0.22 | 0.73 | -0.06 | 0.22 | -0.05 | -0.04 | 3.21 | 3.32 | 3.38 | -0.03 | 0.11 | -0.03 | 1.314 | 1.256 | 119.66 | 24.5 |
| 9.5 | -0.20 | 0.74 | 0.00 | 0.30 | -0.08 | 0.08 | 3.15 | 3.25 | 3.29 | -0.04 | 0.13 | -0.01 | 1.307 | 1.235 | 118.96 | 24.0 |
| 9.6 | -0.24 | 0.82 | 0.09 | 0.36 | -0.14 | 0.13 | 3.01 | 3.09 | 3.29 | 0.06 | 0.12 | 0.05 | 1.297 | 1.207 | 117.49 | 23.5 |
| 9.7 | -0.15 | 0.97 | 0.09 | 0.33 | -0.18 | 0.09 | 2.83 | 3.08 | 3.34 | 0.14 | 0.10 | 0.14 | 1.304 | 1.182 | 116.21 | 22.8 |
| 9.8 | -0.05 | 1.03 | -0.01 | 0.33 | -0.23 | 0.01 | 2.75 | 3.09 | 3.41 | 0.19 | 0.07 | 0.10 | 1.308 | 1.179 | 117.06 | 22.7 |
| 9.9 | 0.01 | 1.12 | -0.21 | 0.33 | -0.29 | 0.06 | 2.67 | 3.13 | 3.33 | 0.30 | -0.02 | 0.02 | 1.297 | 1.172 | 117.62 | 22.8 |
| 10.0 | 0.14 | 1.14 | -0.32 | 0.20 | -0.25 | 0.15 | 2.60 | 3.23 | 3.11 | 0.39 | -0.17 | 0.07 | 1.288 | 1.157 | 117.23 | 22.5 |
| 10.1 | 0.25 | 1.12 | -0.29 | 0.14 | -0.11 | 0.12 | 2.64 | 3.34 | 2.90 | 0.39 | -0.22 | 0.16 | 1.292 | 1.146 | 117.31 | 22.1 |
| 10.2 | 0.25 | 0.98 | -0.21 | 0.03 | 0.00 | 0.08 | 2.71 | 3.46 | 2.80 | 0.45 | -0.20 | 0.15 | 1.294 | 1.155 | 119.43 | 22.0 |
| 10.3 | 0.16 | 0.79 | -0.20 | -0.08 | 0.07 | 0.06 | 2.73 | 3.42 | 2.74 | 0.39 | -0.12 | 0.17 | 1.270 | 1.168 | 121.88 | 22.4 |
| 10.4 | 0.08 | 0.68 | -0.19 | -0.13 | 0.09 | 0.05 | 2.61 | 3.30 | 2.63 | 0.34 | -0.06 | 0.13 | 1.233 | 1.154 | 121.66 | 22.3 |
| 10.5 | 0.15 | 0.75 | -0.13 | -0.15 | 0.11 | 0.11 | 2.50 | 3.26 | 2.53 | 0.30 | 0.02 | 0.18 | 1.231 | 1.123 | 119.53 | 21.5 |
| 10.6 | 0.16 | 0.62 | -0.12 | -0.20 | 0.05 | 0.02 | 2.50 | 3.31 | 2.51 | 0.30 | 0.11 | 0.23 | 1.226 | 1.132 | 121.59 | 21.6 |
| 10.7 | 0.15 | 0.57 | -0.12 | -0.24 | -0.05 | -0.02 | 2.44 | 3.24 | 2.43 | 0.24 | 0.12 | 0.19 | 1.206 | 1.121 | 121.61 | 21.4 |
| 10.8 | 0.19 | 0.47 | -0.14 | -0.29 | -0.08 | -0.04 | 2.38 | 3.30 | 2.33 | 0.25 | 0.07 | 0.17 | 1.194 | 1.118 | 122.35 | 21.4 |
| 10.9 | 0.20 | 0.27 | -0.05 | -0.41 | -0.10 | -0.06 | 2.41 | 3.25 | 2.19 | 0.14 | 0.07 | 0.15 | 1.175 | 1.114 | 123.02 | 21.4 |
| 11.0 | 0.11 | 0.09 | 0.02 | -0.39 | -0.15 | -0.06 | 2.39 | 3.08 | 2.19 | -0.05 | 0.04 | 0.11 | 1.146 | 1.114 | 124.19 | 21.7 |
| 11.1 | 0.07 | 0.02 | 0.02 | -0.25 | -0.15 | -0.05 | 2.24 | 2.82 | 2.11 | -0.15 | -0.04 | 0.06 | 1.102 | 1.085 | 122.06 | 21.4 |
| 11.2 | 0.11 | 0.11 | 0.12 | -0.14 | -0.10 | 0.03 | 2.12 | 2.61 | 2.04 | -0.10 | -0.09 | 0.04 | 1.089 | 1.035 | 117.53 | 19.9 |
| 11.3 | 0.24 | 0.27 | 0.19 | -0.14 | 0.00 | 0.07 | 2.04 | 2.56 | 2.05 | -0.05 | -0.10 | 0.10 | 1.109 | 0.999 | 114.40 | 18.6 |
| 11.4 | 0.29 | 0.24 | 0.20 | -0.20 | 0.05 | 0.05 | 2.13 | 2.61 | 2.04 | -0.06 | -0.01 | 0.13 | 1.122 | 1.008 | 116.44 | 18.7 |
| 11.5 | 0.19 | 0.23 | 0.21 | -0.18 | 0.02 | 0.08 | 2.11 | 2.51 | 1.99 | -0.15 | 0.05 | 0.14 | 1.100 | 1.001 | 116.71 | 18.8 |
| 11.6 | 0.19 | 0.23 | 0.26 | -0.11 | -0.01 | 0.09 | 1.97 | 2.49 | 1.92 | -0.20 | 0.07 | 0.23 | 1.088 | 0.977 | 114.88 | 18.2 |
| 11.7 | 0.26 | 0.26 | 0.40 | 0.00 | -0.02 | -0.01 | 1.89 | 2.42 | 1.89 | -0.18 | 0.07 | 0.28 | 1.093 | 0.943 | 111.86 | 16.9 |
| 11.8 | 0.39 | 0.27 | 0.49 | 0.02 | -0.03 | -0.10 | 1.84 | 2.48 | 1.99 | -0.07 | 0.10 | 0.24 | 1.123 | 0.936 | 111.90 | 16.4 |
| 11.9 | 0.48 | 0.12 | 0.48 | -0.05 | -0.05 | -0.10 | 1.97 | 2.51 | 2.10 | -0.06 | 0.11 | 0.17 | 1.136 | 0.966 | 116.47 | 17.2 |
| 12.0 | 0.35 | -0.09 | 0.36 | -0.03 | -0.07 | -0.08 | 2.01 | 2.28 | 2.15 | -0.11 | 0.16 | 0.14 | 1.088 | 0.987 | 120.06 | 18.4 |
| 12.1 | 0.34 | 0.07 | 0.28 | -0.01 | -0.16 | -0.06 | 1.92 | 1.98 | 2.10 | -0.08 | 0.18 | 0.14 | 1.059 | 0.944 | 115.72 | 17.4 |
| 12.2 | 0.33 | 0.24 | 0.21 | -0.02 | -0.25 | -0.05 | 1.91 | 2.00 | 2.01 | -0.09 | 0.15 | 0.12 | 1.061 | 0.930 | 115.02 | 17.0 |
| 12.3 | 0.32 | 0.27 | 0.25 | 0.00 | -0.29 | 0.01 | 1.81 | 1.97 | 1.86 | -0.11 | 0.06 | 0.16 | 1.044 | 0.900 | 112.20 | 16.4 |
| 12.4 | 0.41 | 0.38 | 0.39 | 0.02 | -0.29 | -0.02 | 1.77 | 1.95 | 1.84 | -0.10 | 0.00 | 0.23 | 1.070 | 0.866 | 108.79 | 15.2 |
| 12.5 | 0.42 | 0.45 | 0.45 | 0.03 | -0.27 | -0.07 | 1.79 | 2.05 | 1.98 | -0.08 | -0.05 | 0.25 | 1.102 | 0.878 | 111.24 | 15.2 |
| 12.6 | 0.44 | 0.39 | 0.30 | 0.03 | -0.27 | -0.13 | 1.76 | 2.14 | 1.99 | -0.07 | -0.07 | 0.25 | 1.091 | 0.901 | 115.05 | 16.0 |
| 12.7 | 0.46 | 0.28 | 0.33 | 0.01 | -0.28 | -0.16 | 1.78 | 2.13 | 1.90 | -0.09 | -0.13 | 0.23 | 1.079 | 0.898 | 115.60 | 16.0 |
| 12.8 | 0.43 | 0.21 | 0.32 | 0.06 | -0.23 | -0.20 | 1.75 | 2.08 | 1.95 | -0.12 | -0.19 | 0.23 | 1.066 | 0.903 | 117.18 | 16.3 |
| 12.9 | 0.47 | 0.18 | 0.25 | 0.11 | -0.17 | -0.24 | 1.70 | 2.01 | 1.93 | -0.06 | -0.22 | 0.19 | 1.049 | 0.895 | 117.06 | 16.2 |
| 13.0 | 0.50 | 0.12 | 0.17 | 0.09 | -0.10 | -0.27 | 1.70 | 1.98 | 1.86 | -0.01 | -0.19 | 0.15 | 1.032 | 0.896 | 118.05 | 16.5 |
| 13.1 | 0.52 | 0.01 | 0.18 | 0.04 | -0.12 | -0.26 | 1.66 | 1.83 | 1.73 | -0.01 | -0.14 | 0.09 | 0.999 | 0.871 | 115.62 | 16.3 |
| 13.2 | 0.63 | 0.09 | 0.24 | 0.05 | -0.15 | -0.26 | 1.66 | 1.63 | 1.69 | -0.04 | -0.17 | 0.10 | 1.003 | 0.827 | 110.63 | 15.1 |
| 13.3 | 0.67 | 0.25 | 0.28 | 0.07 | -0.13 | -0.31 | 1.83 | 1.59 | 1.66 | -0.03 | -0.22 | 0.02 | 1.034 | 0.818 | 110.33 | 14.6 |
| 13.5 | 0.45 | 0.24 | 0.25 | 0.06 | -0.07 | -0.22 | 1.83 | 1.60 | 1.54 | -0.01 | -0.22 | -0.07 | 0.999 | 0.828 | 113.28 | 15.0 |
| 14.0 | 0.23 | 0.27 | 0.38 | 0.03 | 0.03 | -0.16 | 1.58 | 1.51 | 1.64 | 0.07 | -0.18 | -0.04 | 0.973 | 0.810 | 114.99 | 14.5 |
| 14.5 | 0.40 | 0.42 | 0.30 | -0.04 | 0.06 | -0.08 | 1.41 | 1.34 | 1.57 | 0.00 | -0.15 | -0.04 | 0.964 | 0.747 | 109.78 | 12.7 |
| 15.0 | 0.41 | 0.52 | 0.28 | 0.03 | 0.13 | -0.10 | 1.24 | 1.28 | 1.20 | -0.01 | -0.06 | -0.05 | 0.924 | 0.672 | 102.14 | 11.2 |
| 15.5 | 0.70 | 0.66 | 0.53 | 0.05 | 0.10 | -0.12 | 1.18 | 1.25 | 1.09 | 0.06 | -0.05 | -0.04 | 0.990 | 0.593 | 93.09 | 8.3 |
| 16.0 | 0.67 | 0.65 | 0.68 | 0.01 | 0.00 | -0.17 | 1.27 | 1.28 | 1.19 | 0.05 | 0.02 | -0.04 | 1.020 | 0.611 | 99.10 | 8.5 |
| 16.5 | 0.67 | 0.85 | 0.75 | -0.07 | 0.03 | -0.10 | 1.09 | 1.26 | 1.11 | 0.06 | -0.06 | -0.16 | 1.036 | 0.559 | 93.45 | 7.1 |
| 17.0 | 0.79 | 0.77 | 0.82 | -0.05 | 0.07 | 0.05 | 1.18 | 1.31 | 1.23 | 0.00 | -0.03 | -0.15 | 1.064 | 0.582 | 100.29 | 7.5 |
| 17.5 | 0.89 | 0.74 | 0.79 | -0.01 | -0.02 | 0.05 | 1.27 | 1.27 | 1.31 | -0.01 | -0.03 | -0.07 | 1.077 | 0.595 | 105.50 | 7.7 |
| 18.0 | 0.76 | 0.78 | 0.74 | -0.03 | 0.06 | 0.09 | 1.26 | 1.42 | 1.26 | 0.01 | -0.07 | 0.00 | 1.067 | 0.617 | 112.51 | 8.3 |
| 18.5 | 0.75 | 0.75 | 0.75 | -0.04 | 0.14 | 0.05 | 1.22 | 1.30 | 1.29 | -0.07 | -0.05 | 0.03 | 1.055 | 0.603 | 113.15 | 8.1 |
| 19.0 | 0.73 | 0.71 | 0.65 | 0.02 | 0.08 | 0.06 | 1.32 | 1.21 | 1.28 | -0.06 | -0.03 | 0.02 | 1.036 | 0.612 | 117.86 | 8.4 |
| 19.5 | 0.72 | 0.67 | 0.68 | 0.04 | 0.11 | 0.00 | 1.37 | 1.29 | 1.24 | -0.06 | 0.06 | 0.07 | 1.040 | 0.626 | 123.71 | 8.7 |
| 20.0 | 0.64 | 0.69 | 0.63 | 0.03 | 0.06 | -0.03 | 1.29 | 1.26 | 1.30 | -0.02 | 0.10 | 0.05 | 1.023 | 0.627 | 127.16 | 8.8 |
| 20.5 | 0.58 | 0.67 | 0.54 | 0.02 | -0.01 | -0.04 | 1.25 | 1.27 | 1.26 | -0.03 | 0.07 | 0.00 | 0.996 | 0.631 | 131.08 | 9.1 |
| 21.0 | 0.57 | 0.64 | 0.58 | -0.01 | 0.01 | -0.01 | 1.07 | 1.29 | 1.15 | -0.04 | 0.03 | 0.08 | 0.978 | 0.599 | 127.55 | 8.4 |
| 21.5 | 0.75 | 0.63 | 0.65 | 0.03 | -0.02 | -0.12 | 1.35 | 1.48 | 1.30 | -0.04 | -0.03 | -0.03 | 1.052 | 0.654 | 142.49 | 9.3 |
| 22.0 | 0.37 | 0.20 | 0.43 | 0.09 | 0.07 | 0.06 | 1.25 | 1.33 | 1.35 | 0.02 | 0.02 | 0.00 | 0.918 | 0.713 | 159.03 | 12.5 |
| 22.5 | 0.44 | 0.39 | 0.36 | 0.01 | 0.04 | -0.04 | 1.16 | 1.13 | 1.14 | 0.00 | 0.03 | 0.02 | 0.895 | 0.639 | 145.63 | 10.5 |
| 23.0 | 0.41 | 0.32 | 0.33 | 0.03 | 0.02 | -0.03 | 1.14 | 1.10 | 1.07 | -0.03 | 0.05 | 0.05 | 0.869 | 0.634 | 147.68 | 10.8 |
| 23.5 | 0.34 | 0.24 | 0.35 | 0.01 | 0.00 | -0.07 | 1.09 | 1.10 | 1.03 | -0.02 | 0.01 | 0.04 | 0.845 | 0.636 | 151.42 | 11.3 |
| 24.0 | 0.32 | 0.25 | 0.35 | 0.01 | 0.02 | -0.06 | 0.96 | 0.94 | 0.96 | -0.02 | 0.00 | 0.00 | 0.809 | 0.589 | 143.19 | 10.6 |
| 24.5 | 0.44 | 0.34 | 0.46 | 0.02 | 0.09 | -0.11 | 0.94 | 0.88 | 0.93 | -0.02 | 0.06 | -0.03 | 0.841 | 0.543 | 134.95 | 9.0 |
| 25.0 | 0.30 | 0.35 | 0.26 | 0.00 | -0.03 | 0.02 | 0.94 | 0.81 | 1.01 | 0.02 | 0.01 | -0.07 | 0.795 | 0.577 | 146.18 | 10.5 |

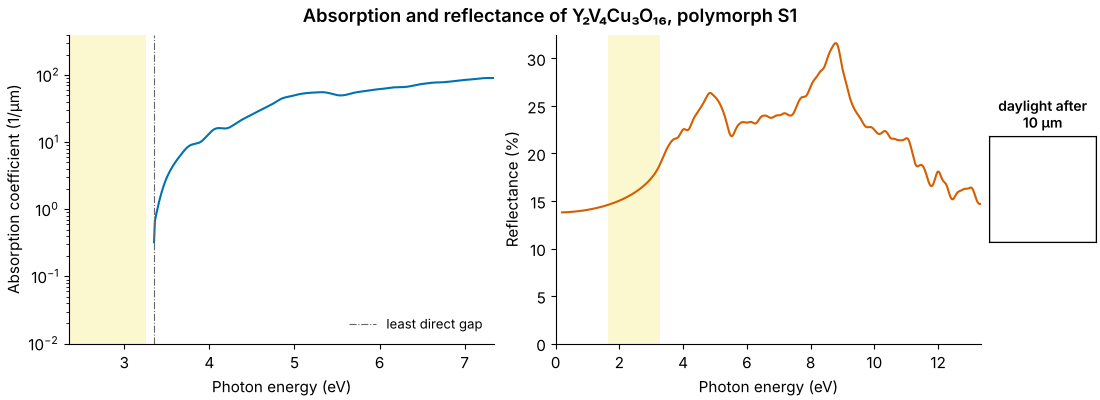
The absorption coefficient of the mean permittivity (left), and the reflectance face on as a mean over polarisations, smoothed by 0.05 eV (middle), moved up by 0.87 eV to HSE06's gap. Yellow marks the visible range. The square is the colour of daylight after 10 µm of the crystal, with no loss to reflection.

Daylight that has passed 10 µm of the crystal has the CIELAB coordinates L* 100, a* 0, b* 0, which is colourless. With no shift it has L* 97, a* -22, b* 123, which is yellow. Daylight and the eye are the CIE's standards, D65 and the observer of 1931. Excitons, which are left out, absorb below the gap, and so could colour it.

These are the most prominent peaks of the mean ε₂ between bands below 13 eV, after smoothing by 0.1 eV. The shares are those of the transitions within 0.25 eV of each, by the shells on which they start and end.

| Energy (eV) | ε₂ | Largest shares |
| --- | --- | --- |
| 5.06 | 5.23 | O p → V d 53%, O p → O p 14% and Cu d → V d 10% |
| 8.12 | 5.60 | O p → V d 35%, Cu d → V d 16% and O p → O p 11% |

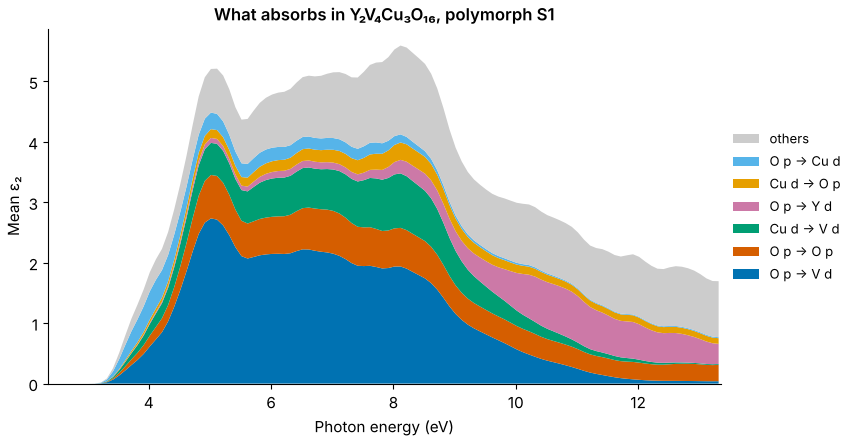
The mean ε₂, moved up by 0.87 eV to HSE06's gap, smoothed by 0.1 eV and split by the shells on which its transitions start and end. The shares are those at the coarser mesh's points, by the states' weights in the atoms' spheres.

#### Energy loss and films

A fast electron loses energy in proportion to −Im(1/ε), which peaks at a plasmon, where ε₁ passes through zero. A peak at which ε₁ stays far from zero comes from transitions between bands, and the main plasmon can lie above the range shown. Local fields, which are left out, move such peaks, and transitions above 30 eV count here only by their static part. The curve is highest near the end of its range, and isn't reliable there, since local fields can damp such a rise strongly and the calculated bands are running out.

A free-standing film of thickness d passes the share |(1 − r²) e^(iδ) / (1 − r² e^(2iδ))|² of the light, with r = (√ε − 1)/(√ε + 1) and δ = 2π √ε d/λ. The table gives it in %, for the mean permittivity.

| Wavelength (nm) | 50 nm | 200 nm | 1000 nm |
| --- | --- | --- | --- |
| 193 | 2.0 | 0.0 | 0.0 |
| 248 | 5.3 | 0.0 | 0.0 |
| 355 | 53.9 | 46.0 | 3.8 |
| 405 | 51.7 | 50.6 | 91.1 |
| 486 | 52.4 | 95.1 | 55.9 |
| 589 | 57.4 | 54.7 | 68.6 |
| 656 | 61.0 | 58.7 | 90.2 |
| 1064 | 77.9 | 83.4 | 86.1 |
| 1550 | 87.7 | 58.0 | 83.8 |
| 2500 | 94.8 | 62.8 | 72.7 |

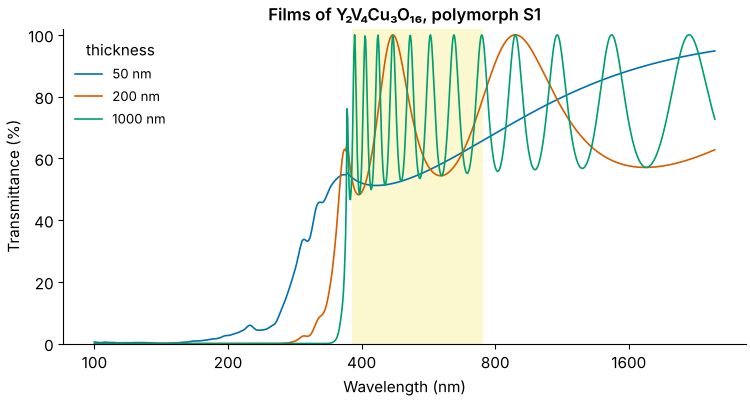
The transmittance of free-standing films of fine grains, with their interference fringes, moved up by 0.87 eV to HSE06's gap. Yellow marks the visible range.

#### Refractive index

Under the gap the principal indices are the roots of the tensor's eigenvalues, and the birefringence is the greatest less the least. The lattice's part, which lowers the index in the infrared, is left out.

| Wavelength (nm) | Least | Middle | Greatest | Mean | Birefringence |
| --- | --- | --- | --- | --- | --- |
| 405 | 2.353 | 2.439 | 2.554 | 2.449 | 0.200 |
| 486 | 2.256 | 2.336 | 2.418 | 2.337 | 0.162 |
| 589 | 2.203 | 2.280 | 2.350 | 2.278 | 0.148 |
| 656 | 2.184 | 2.259 | 2.326 | 2.256 | 0.143 |
| 1064 | 2.140 | 2.211 | 2.272 | 2.208 | 0.132 |
| 1550 | 2.127 | 2.197 | 2.256 | 2.194 | 0.130 |
| 2500 | 2.120 | 2.190 | 2.248 | 2.186 | 0.128 |
| 5000 | 2.117 | 2.187 | 2.244 | 2.183 | 0.127 |

The Abbe number is (n₅₈₉ − 1)/(n₄₈₆ − n₆₅₆) = 1.2777/0.08030 = 16. Infrared phonons and excitons, which are missing, would both lower it.

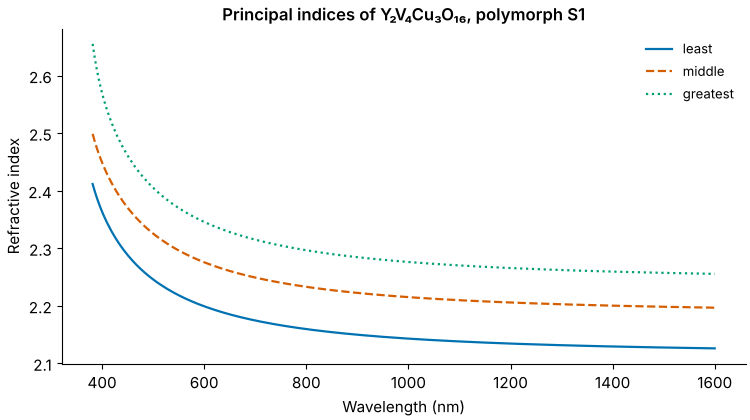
The three principal refractive indices where the crystal doesn't absorb by direct transitions, moved up by 0.87 eV to HSE06's gap. The lattice's part is left out.

Up to 2.51 eV the mean permittivity fits Sellmeier's form n² = 2.7101 + 2.0515 λ²/(λ² − 0.06017), with λ in µm, and misses by 3.7e-04 as a root mean square. From it come the group index, n − λ dn/dλ, and the dispersion of the group velocity, λ³/(2πc²) d²n/dλ². The lattice's part, which turns the dispersion negative in the infrared, is left out.

| Wavelength (nm) | Index | Group index | Dispersion (fs²/mm) |
| --- | --- | --- | --- |
| 589 | 2.279 | 2.507 | 891 |
| 656 | 2.257 | 2.429 | 713 |
| 1064 | 2.208 | 2.263 | 332 |
| 1550 | 2.194 | 2.219 | 209 |
| 2500 | 2.187 | 2.196 | 124 |

#### As a solar absorber

A film of thickness d with a mirror behind it absorbs the share 1 − exp(−2αd) of each energy in the standard spectrum AM1.5G (ASTM G173, 1000 W/m²), which gives its short-circuit current J. Its dark current is taken as the emission of a perfect absorber with its gap of 2.8767 eV, without spin–orbit coupling, at 300 K: J₀ = 2πq (kT)³ (x² + 2x + 2) exp(−x)/(h³c²) = 1.63e-42 mA/cm², with q the electron's charge and x the gap over kT. So a weak edge lowers the current, and isn't allowed to raise the open-circuit voltage, V = kT ln(J/J₀ + 1)/q. The efficiency is the greatest power on the diode's curve, J × V × the fill factor, over the sunlight's. All the sunlight above the gap would give 2.6 mA/cm² and 6.1%, which is Shockley and Queisser's limit. Defects, reflection and transport are left out.

| Thickness (nm) | J (mA/cm²) | Share of the light above the gap (%) | V (V) | Fill factor | Efficiency (%) |
| --- | --- | --- | --- | --- | --- |
| 50 | 0.25 | 10 | 2.451 | 0.942 | 0.6 |
| 100 | 0.38 | 15 | 2.462 | 0.942 | 0.9 |
| 200 | 0.51 | 20 | 2.470 | 0.942 | 1.2 |
| 500 | 0.63 | 25 | 2.476 | 0.942 | 1.5 |
| 1000 | 0.68 | 27 | 2.478 | 0.942 | 1.6 |
| 2000 | 0.71 | 27 | 2.479 | 0.942 | 1.6 |
| 5000 | 0.71 | 28 | 2.479 | 0.942 | 1.7 |

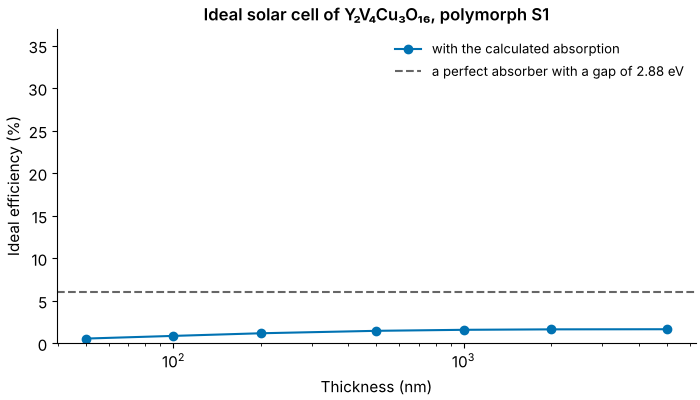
An ideal solar cell's efficiency against the film's thickness, with two passes of the light and a perfect absorber's dark current.

#### Error bars

Each value was found again from the coarser mesh's spectrum, and with the gap raised by its own error bar. Its error bar is the root of the sum of the two changes' squares. That covers the sampling of the Brillouin zone alone. The last column has each value with r²SCAN+rVV10+U's own gap, and so shows how much it hangs on the functional. Neither covers excitons, local fields or the lattice's motion.

|  | Finer mesh | Coarser mesh | Gap raised by its error bar | ± | With no shift |
| --- | --- | --- | --- | --- | --- |
| Mean electronic permittivity after the shift | 4.761 | 4.761 | 4.761 | 0.000 | 5.271 |
| Least principal permittivity | 4.476 | 4.476 | 4.476 | 0.000 | 4.932 |
| Greatest principal permittivity | 5.031 | 5.030 | 5.031 | 0.000 | 5.594 |
| Mean index at 589 nm | 2.2777 | 2.2776 | 2.2776 | 0.0001 | 2.4745 |
| Birefringence at 589 nm without local fields | 0.1476 | 0.1474 | 0.1476 | 0.0002 | 0.1953 |
| Abbe number | 15.9 | 15.9 | 15.9 | 0.0 | – |
| Energy at which absorption first reaches 1 per µm (eV) | 3.388 | 3.396 | 3.388 | 0.008 | 2.547 |
| Absorption 0.5 eV above the least direct gap (1/µm) | 9.57 | 9.89 | 9.57 | 0.32 | 7.31 |
| Absorption 1 eV above the least direct gap (1/µm) | 20.49 | 20.48 | 20.50 | 0.01 | 16.23 |
| Ideal solar efficiency of a 500 nm film (%) | 1.48 | 1.46 | 1.48 | 0.02 | 8.86 |
| Ideal solar efficiency of a 2 µm film (%) | 1.65 | 1.65 | 1.65 | 0.00 | 9.80 |
| Solar limit of a perfect absorber with the same gap (%) | 6.09 | 6.09 | 6.09 | 0.00 | 22.61 |
| Reflectance at 589 nm (%) | 15.19 | 15.19 | 15.19 | 0.00 | 18.00 |

The error bar of HSE06's gaps is the 0.0003 eV between its two meshes, and covers the mesh alone.

#### Limits

The least gap is 0.47 eV under the least direct one, and absorption between the two, which needs a phonon, a turned spin or both, is left out.

The shift rests on HSE06. Another hybrid can give another gap, which the error bars don't cover.

Local fields differ between the axes, so they can change the birefringence by far more than its error bar here. A self-consistent response to a field includes them, and this spectrum doesn't.

Gaussians at a few k-points give the absorption just above the edge as separate bumps, and what they spill under the least direct gap is cut from ε₂ but kept in ε₁. So the onset and any thin film's efficiency are rough.

Transitions within an open shell (d–d or f–f), which are weak but can set a crystal's colour, aren't described by independent electrons. Nor are the multiplets and the pull of a hole left in such a shell, so an edge that starts on one is rough.

The shift is matched to the least gap, whose edges have opposite spins in HSE06, but light keeps an electron's spin. HSE06's own least direct gap within one spin is 3.45 eV at its few points, against 3.35 eV after that shift. The spectrum therefore probably starts too low, and the values with the shift matched to 3.45 eV are the likelier for the onset, colour and any solar efficiency. These are HSE06's levels at that gap.

```
 spin component 2
 k-point     8 :       0.0000    0.3333    0.5000
  band No.  band energies     occupation
    111       2.3194      1.00000
    112       2.4396      1.00000
    113       5.8923      0.00000
    114       6.1454      0.00000
```

That gap is 5.8923 − 2.4396 = 3.453 eV, so the shift that matches it is 3.453 − 2.483 = 0.97 eV. The same spectrum was read again with that shift. The other tables and the pictures keep the first one.

| Quantity | Matched to the least gap | Matched to the least direct gap |
| --- | --- | --- |
| Shift (eV) | 0.87 | 0.97 |
| Least direct gap (eV) | 3.35 | 3.45 |
| Energy at which absorption first reaches 1 per µm (eV) | 3.39 | 3.49 |
| Mean permittivity | 4.76 | 4.71 |
| Mean index at 589 nm | 2.278 | 2.260 |
| Ideal solar efficiency of a 500 nm film (%) | 1.5 | 1.1 |
| Ideal solar efficiency of a 2 µm film (%) | 1.6 | 1.2 |
| Colour of daylight after 10 µm (CIELAB) | L* 100, a* 0, b* 0 | L* 100, a* 0, b* 0 |

```

mean index at 589 nm: 2.308, not 2.278 (1% more)
local fields are still left out, and the other values, tables and pictures keep the first bands
wall time: 1303 s on 16 CPU cores (Intel(R) Xeon(R) Processor @ 2.80GHz)
```

Further known sources of error: the limited number of empty bands.

## Carrier masses of Y2V4Cu3O16 (S1)

The bands are VASP's, in r²SCAN, with a Hubbard U where the polymorph has one.

The values are those of state S1, which stands for the polymorph.

### The bands

The cell, in Å, is the one relaxed in r²SCAN+rVV10, with 25 atoms. Tensors below are in its Cartesian frame, directions in square brackets are the nearest short multiples of its vectors, within 8°, and k-points are fractions of its reciprocal vectors.

```
    5.1132    -0.0001     0.0193
   -2.3789     6.0316    -0.0145
   -1.7757    -2.6016     9.3763
```

The density was found in r²SCAN+U without spin–orbit coupling, in VASP, with plane waves to 500 eV on a 6×5×3 mesh. rVV10, which serves the forces, is left out. U − J is 3.6 eV on Cu d, as fixed by matching HSE06's moment in this compound. The moments were started parallel, as in the lowest of the calculated orders that fit this cell, and the cell ended with 3.0 μB. That state is kept at every temperature. That parts the two spins' edges by 434 meV for holes and 636 meV for electrons. Once heat disorders the moments both spins would count alike, which can double a band's effective density of states and add up to (k/e) ln 2 to the size of its Seebeck coefficient.

VASP printed these iterations, with the energy, its change and the residuals:

```
       N       E                     dE             d eps       ncg     rms          rms(c)
DAV:   1     0.656432340775E+04    0.65643E+04   -0.10074E+05 28896   0.243E+03
DAV:   2     0.131595328233E+04   -0.52484E+04   -0.50119E+04 31402   0.120E+03
DAV:   3    -0.277570234244E+02   -0.13437E+04   -0.12406E+04 44200   0.744E+02
DAV:   4    -0.369181828022E+03   -0.34142E+03   -0.31313E+03 49124   0.466E+02
DAV:   5    -0.428875722397E+03   -0.59694E+02   -0.58455E+02 48704   0.212E+02
DAV:   6    -0.437086788749E+03   -0.82111E+01   -0.81330E+01 50256   0.537E+01    0.724E+01
DAV:   7    -0.299070073959E+03    0.13802E+03   -0.91961E+01 44760   0.145E+02    0.498E+01
DAV:   8    -0.302123686509E+03   -0.30536E+01   -0.14979E+02 48392   0.125E+02    0.499E+01
DAV:   9    -0.296201095306E+03    0.59226E+01   -0.24201E+01 46954   0.585E+01    0.418E+01
DAV:  10    -0.296053758662E+03    0.14734E+00   -0.21663E+00 49112   0.130E+01    0.358E+01
DAV:  11    -0.292266654071E+03    0.37871E+01   -0.39562E+00 48250   0.397E+01    0.782E+00
DAV:  12    -0.291801006933E+03    0.46565E+00   -0.25080E+00 47528   0.205E+01    0.408E+00
DAV:  13    -0.291828212415E+03   -0.27205E-01   -0.32836E-01 48458   0.730E+00    0.407E+00
DAV:  14    -0.291807813056E+03    0.20399E-01   -0.10338E-01 46488   0.450E+00    0.240E+00
DAV:  15    -0.291805941374E+03    0.18717E-02   -0.51329E-02 47520   0.265E+00    0.127E+00
DAV:  16    -0.291784863000E+03    0.21078E-01   -0.24641E-02 48208   0.273E+00    0.436E-01
DAV:  17    -0.291782707763E+03    0.21552E-02   -0.94615E-03 47840   0.118E+00    0.294E-01
DAV:  18    -0.291782382000E+03    0.32576E-03   -0.22665E-03 44608   0.476E-01    0.955E-02
DAV:  19    -0.291782235415E+03    0.14659E-03   -0.25881E-04 26176   0.357E-01    0.421E-02
DAV:  20    -0.291782236220E+03   -0.80519E-06   -0.98104E-05 21152   0.221E-01    0.443E-02
DAV:  21    -0.291782224491E+03    0.11729E-04   -0.60686E-05 19872   0.173E-01    0.178E-02
DAV:  22    -0.291782223103E+03    0.13885E-05   -0.68661E-05 19824   0.104E-01    0.178E-02
DAV:  23    -0.291782234604E+03   -0.11501E-04   -0.45440E-05 19280   0.115E-01    0.166E-02
DAV:  24    -0.291782240266E+03   -0.56618E-05   -0.31707E-05 18816   0.713E-02    0.196E-02
DAV:  25    -0.291782249308E+03   -0.90419E-05   -0.25506E-05 18032   0.851E-02    0.222E-02
DAV:  26    -0.291782242304E+03    0.70042E-05   -0.15229E-05 17776   0.987E-02    0.129E-02
DAV:  27    -0.291782241432E+03    0.87138E-06   -0.14816E-05 17480   0.555E-02
   1 F= -.29178224E+03 E0= -.29178224E+03  d E =-.108049E-59  mag=     3.0000
```

Transport needs the bands' slopes within a few kT of each edge, which a uniform mesh smooths over where a valley is narrow. So the levels were found on a 10×8×6 mesh. No band bends sharply enough near an edge to need a finer spacing there. The mesh has 244 distinct k-points. 19 valence and 16 conduction levels come within 1.2 eV of the edges, and BoltzTraP2 fitted each by a Fourier series that reaches 104 Å in real space. The density, the levels and the fit took 6087 s on 16 CPUs (AMD EPYC).

These are the levels in eV that VASP returned at the 160 k-points that come nearest to either edge, with the nearest first. V1 is the highest valence level and C1 the lowest conduction level.

| k | V3 | V2 | V1 | C1 | C2 | C3 |
| --- | --- | --- | --- | --- | --- | --- |
| (0, 0.5, 0.5) | 3.0283 | 3.0458 | 3.5364 | 5.5409 | 5.7810 | 5.8513 |
| (0, 0.5, 0.333) | 2.9904 | 3.0674 | 3.5101 | 5.5447 | 5.7728 | 5.8341 |
| (0, 0.375, −0.333) | 3.0075 | 3.0355 | 3.5352 | 5.5517 | 5.7945 | 5.8515 |
| (0, 0.25, −0.333) | 2.9718 | 3.0333 | 3.5299 | 5.5801 | 5.8205 | 5.8837 |
| (0, 0.25, −0.167) | 2.9457 | 3.0116 | 3.5296 | 5.5846 | 5.8141 | 5.8569 |
| (0, 0.125, −0.167) | 2.9134 | 2.9778 | 3.5295 | 5.6175 | 5.8236 | 5.8976 |
| (0, 0, 0) | 2.8759 | 2.9402 | 3.5282 | 5.6366 | 5.8191 | 5.9023 |
| (0, 0.375, 0.5) | 2.9998 | 3.0686 | 3.5225 | 5.5523 | 5.7941 | 5.8611 |
| (0.1, 0.375, 0.5) | 3.0128 | 3.0516 | 3.5069 | 5.5530 | 5.7964 | 5.8680 |
| (0.1, 0.375, −0.333) | 2.9696 | 3.0723 | 3.5004 | 5.5549 | 5.7935 | 5.8620 |
| (0, 0.125, 0) | 2.8816 | 2.9873 | 3.5209 | 5.6235 | 5.8232 | 5.8735 |
| (0.1, 0.5, 0.5) | 2.9719 | 3.0633 | 3.4905 | 5.5598 | 5.7766 | 5.8598 |
| (0.1, 0.375, 0.333) | 3.0064 | 3.0453 | 3.4664 | 5.5605 | 5.7772 | 5.8478 |
| (0, 0.375, −0.167) | 2.9538 | 3.0435 | 3.4986 | 5.5606 | 5.7775 | 5.8207 |
| (0.1, 0.5, 0.333) | 3.0003 | 3.0176 | 3.4849 | 5.5606 | 5.7735 | 5.8398 |
| (0.1, 0.25, −0.333) | 2.9932 | 3.0539 | 3.5177 | 5.5687 | 5.8242 | 5.8900 |
| (0, 0.375, 0.333) | 2.9610 | 3.0963 | 3.4671 | 5.5653 | 5.7582 | 5.8549 |
| (0, 0.5, 0.167) | 2.9341 | 3.0669 | 3.4465 | 5.5658 | 5.7180 | 5.8263 |
| (0, 0, 0.167) | 2.8805 | 2.9914 | 3.5119 | 5.6369 | 5.8311 | 5.8945 |
| (0.1, 0.5, −0.333) | 2.9397 | 3.0861 | 3.4496 | 5.5686 | 5.7490 | 5.8595 |
| (0.1, 0.25, 0.5) | 3.0176 | 3.0559 | 3.4896 | 5.5697 | 5.8215 | 5.8894 |
| (0.1, 0.5, 0.167) | 2.9617 | 3.0135 | 3.4392 | 5.5712 | 5.7433 | 5.8203 |
| (0.1, 0.125, −0.167) | 2.9288 | 3.0252 | 3.5086 | 5.6054 | 5.8339 | 5.8906 |
| (0.1, 0.375, −0.167) | 2.9294 | 3.0605 | 3.4487 | 5.5725 | 5.7492 | 5.8500 |
| (0, 0.125, −0.333) | 2.9228 | 3.0367 | 3.5028 | 5.6161 | 5.8352 | 5.9031 |
| (0.1, 0.25, −0.167) | 2.9397 | 3.0549 | 3.4991 | 5.5799 | 5.8112 | 5.8634 |
| (0.1, −0.375, 0.333) | 2.9459 | 3.0196 | 3.4799 | 5.5817 | 5.7884 | 5.8566 |
| (0.1, −0.375, 0.167) | 2.9498 | 2.9829 | 3.4650 | 5.5829 | 5.7806 | 5.8301 |
| (0, 0.25, 0.5) | 2.9591 | 3.0826 | 3.4891 | 5.5850 | 5.8107 | 5.8884 |
| (0.1, 0.375, 0.167) | 2.9479 | 3.0443 | 3.4083 | 5.5856 | 5.7202 | 5.8440 |
| (0.1, 0.25, 0.333) | 2.9822 | 3.0765 | 3.4355 | 5.5865 | 5.7863 | 5.8787 |
| (0.2, 0.375, 0.5) | 2.9264 | 3.0637 | 3.4095 | 5.5866 | 5.7789 | 5.8926 |
| (0.1, 0.125, −0.333) | 2.9824 | 3.0327 | 3.4933 | 5.5970 | 5.8364 | 5.9108 |
| (0.2, 0.25, 0.5) | 2.9683 | 3.0596 | 3.4224 | 5.5868 | 5.8061 | 5.9088 |
| (0.1, −0.375, 0.5) | 2.9211 | 3.0691 | 3.4528 | 5.5869 | 5.7688 | 5.8778 |
| (0, 0.375, 0) | 2.8992 | 3.0576 | 3.4376 | 5.5880 | 5.7118 | 5.8314 |
| (0, 0.25, 0) | 2.9017 | 3.0393 | 3.4904 | 5.5987 | 5.7932 | 5.8356 |
| (0.2, 0.25, −0.333) | 2.9365 | 3.0772 | 3.4303 | 5.5897 | 5.7997 | 5.9164 |
| (0.2, 0.375, 0.333) | 2.9522 | 3.0222 | 3.3924 | 5.5899 | 5.7738 | 5.8702 |
| (0.1, 0, 0) | 2.8833 | 2.9770 | 3.4892 | 5.6384 | 5.8320 | 5.8864 |
| (0.2, 0.375, −0.333) | 2.9242 | 3.0717 | 3.3868 | 5.5928 | 5.7593 | 5.8990 |
| (0.1, 0.125, 0) | 2.9010 | 3.0323 | 3.4864 | 5.6243 | 5.8163 | 5.8742 |
| (0.1, −0.375, 0) | 2.8966 | 3.0146 | 3.4188 | 5.5940 | 5.7485 | 5.8240 |
| (0.1, 0.5, −0.167) | 2.9529 | 3.0672 | 3.3915 | 5.5946 | 5.6960 | 5.8464 |
| (0, 0.375, 0.167) | 2.9600 | 3.0860 | 3.4163 | 5.5949 | 5.6991 | 5.8470 |
| (0, 0.5, 0) | 2.9248 | 3.0573 | 3.4062 | 5.5958 | 5.6663 | 5.8280 |
| (0, 0.125, 0.167) | 2.8833 | 3.0409 | 3.4833 | 5.6329 | 5.8166 | 5.8680 |
| (0.2, 0.25, 0.333) | 2.9873 | 3.0140 | 3.3806 | 5.5975 | 5.7897 | 5.8887 |
| (0.1, 0, −0.167) | 2.9180 | 2.9733 | 3.4823 | 5.6263 | 5.8290 | 5.9014 |
| (0.1, 0.5, 0) | 2.8896 | 3.0295 | 3.3873 | 5.5982 | 5.6897 | 5.8288 |
| (0.1, −0.375, −0.333) | 2.9590 | 3.0894 | 3.3990 | 5.6028 | 5.7272 | 5.8762 |
| (0.1, 0.125, 0.5) | 2.9749 | 3.0715 | 3.4503 | 5.6029 | 5.8290 | 5.9105 |
| (0.2, 0.125, −0.333) | 2.9560 | 3.0646 | 3.4221 | 5.6029 | 5.8167 | 5.9291 |
| (0.1, 0.375, 0) | 2.9183 | 3.0395 | 3.3954 | 5.6032 | 5.6920 | 5.8476 |
| (0.2, 0.375, 0.167) | 2.9524 | 2.9709 | 3.3503 | 5.6032 | 5.7445 | 5.8573 |
| (0.2, 0.5, 0.333) | 2.9146 | 3.0146 | 3.3749 | 5.6038 | 5.7597 | 5.8683 |
| (0.2, 0.125, 0.5) | 2.9925 | 3.0385 | 3.3904 | 5.6039 | 5.8146 | 5.9234 |
| (0, 0.25, 0.333) | 2.9657 | 3.1022 | 3.4389 | 5.6044 | 5.7664 | 5.8852 |
| (0.2, 0.5, 0.167) | 2.9222 | 2.9689 | 3.3549 | 5.6053 | 5.7507 | 5.8496 |
| (0.1, 0.25, 0) | 2.8915 | 3.0499 | 3.4470 | 5.6065 | 5.7543 | 5.8659 |
| (0.2, 0.5, 0.5) | 2.8837 | 3.0577 | 3.3619 | 5.6066 | 5.7441 | 5.8916 |
| (0, 0, 0.333) | 2.9251 | 3.0516 | 3.4726 | 5.6401 | 5.8257 | 5.9064 |
| (0.1, −0.25, 0.167) | 2.8974 | 2.9637 | 3.4726 | 5.6116 | 5.8102 | 5.8636 |
| (0.1, −0.125, 0) | 2.8765 | 2.9278 | 3.4725 | 5.6332 | 5.8189 | 5.8830 |
| (0.2, 0.25, −0.167) | 2.9134 | 3.0497 | 3.3957 | 5.6077 | 5.7706 | 5.9041 |
| (0.1, −0.125, 0.167) | 2.8678 | 2.9698 | 3.4711 | 5.6400 | 5.8270 | 5.8856 |
| (0.1, −0.25, 0) | 2.8715 | 2.9750 | 3.4506 | 5.6116 | 5.8006 | 5.8466 |
| (0.1, −0.375, −0.167) | 2.9399 | 3.0640 | 3.3790 | 5.6117 | 5.7110 | 5.8497 |
| (0.2, 0.375, −0.167) | 2.9351 | 3.0296 | 3.3384 | 5.6125 | 5.7230 | 5.8846 |
| (0.2, 0.5, 0) | 2.9060 | 2.9520 | 3.3171 | 5.6139 | 5.7235 | 5.8515 |
| (0.1, 0, 0.167) | 2.8813 | 3.0122 | 3.4660 | 5.6517 | 5.8181 | 5.8938 |
| (0.1, −0.25, 0.333) | 2.8896 | 3.0164 | 3.4599 | 5.6151 | 5.8054 | 5.8852 |
| (0.1, 0.25, 0.167) | 2.9263 | 3.0652 | 3.4100 | 5.6153 | 5.7358 | 5.8747 |
| (0, 0.25, 0.167) | 2.9211 | 3.0803 | 3.4414 | 5.6165 | 5.7488 | 5.8626 |
| (0.2, 0.5, −0.333) | 2.9344 | 3.0648 | 3.3207 | 5.6167 | 5.7143 | 5.8942 |
| (0.2, −0.375, 0) | 2.8990 | 2.9318 | 3.3211 | 5.6179 | 5.7612 | 5.8555 |
| (0.2, 0, −0.333) | 2.9583 | 3.0227 | 3.3700 | 5.6180 | 5.8165 | 5.9208 |
| (0.1, −0.25, −0.167) | 2.8907 | 3.0333 | 3.4077 | 5.6186 | 5.7778 | 5.8557 |
| (0.2, 0.125, −0.167) | 2.9104 | 3.0597 | 3.4182 | 5.6187 | 5.8021 | 5.9212 |
| (0.2, −0.375, −0.167) | 2.8838 | 2.9988 | 3.2863 | 5.6198 | 5.7375 | 5.8710 |
| (0.5, 0.5, 0.5) | 2.9070 | 2.9147 | 3.0061 | 5.6204 | 5.7531 | 5.9367 |
| (0, 0.125, 0.5) | 2.9501 | 3.0789 | 3.4587 | 5.6246 | 5.8139 | 5.9135 |
| (0.4, −0.375, 0.5) | 2.9118 | 2.9780 | 2.9953 | 5.6223 | 5.7540 | 5.9297 |
| (0.2, 0.25, 0.167) | 2.9445 | 2.9909 | 3.3397 | 5.6224 | 5.7500 | 5.8828 |
| (0.2, 0.375, 0) | 2.9042 | 2.9706 | 3.3183 | 5.6226 | 5.7103 | 5.8653 |
| (0.1, 0, −0.333) | 2.9268 | 3.0325 | 3.4482 | 5.6228 | 5.8317 | 5.9089 |
| (0.2, −0.375, 0.167) | 2.8844 | 2.9540 | 3.3453 | 5.6229 | 5.7717 | 5.8611 |
| (0.1, −0.25, 0.5) | 2.9318 | 3.0588 | 3.4174 | 5.6232 | 5.7730 | 5.9045 |
| (0.2, 0.125, 0.333) | 2.9702 | 3.0248 | 3.3509 | 5.6235 | 5.7921 | 5.9134 |
| (0.2, −0.25, −0.167) | 2.8747 | 2.9587 | 3.3019 | 5.6242 | 5.7845 | 5.8764 |
| (0.3, 0.25, 0.5) | 2.8729 | 3.0697 | 3.3108 | 5.6244 | 5.7693 | 5.9371 |
| (0.2, 0.5, −0.167) | 2.9191 | 3.0198 | 3.2943 | 5.6245 | 5.7004 | 5.8732 |
| (0.1, 0.125, 0.333) | 2.9462 | 3.0806 | 3.4218 | 5.6254 | 5.7949 | 5.9064 |
| (0.2, 0, 0.5) | 2.9634 | 3.0264 | 3.3366 | 5.6254 | 5.8046 | 5.9268 |
| (0.3, −0.375, −0.333) | 2.8625 | 3.0021 | 3.1261 | 5.6256 | 5.7419 | 5.9116 |
| (0.3, −0.25, −0.333) | 2.9198 | 2.9823 | 3.1405 | 5.6261 | 5.7708 | 5.9078 |
| (0.5, 0.375, 0.5) | 2.8857 | 2.9563 | 3.0228 | 5.6261 | 5.7549 | 5.9366 |
| (0.2, −0.125, −0.333) | 2.9345 | 2.9847 | 3.3108 | 5.6265 | 5.8003 | 5.9048 |
| (0.1, −0.25, −0.333) | 2.9425 | 3.0679 | 3.3852 | 5.6276 | 5.7559 | 5.8899 |
| (0.2, −0.25, −0.333) | 2.8924 | 3.0089 | 3.2762 | 5.6280 | 5.7639 | 5.8973 |
| (0.3, 0.125, 0.5) | 2.9175 | 3.0603 | 3.3096 | 5.6283 | 5.7780 | 5.9507 |
| (0.1, −0.125, −0.167) | 2.8751 | 2.9872 | 3.4450 | 5.6290 | 5.8178 | 5.8796 |
| (0.2, −0.375, 0.333) | 2.8585 | 3.0036 | 3.3429 | 5.6290 | 5.7562 | 5.8859 |
| (0.4, −0.25, 0.5) | 2.9077 | 2.9969 | 3.0300 | 5.6291 | 5.7605 | 5.9354 |
| (0.4, 0.5, −0.333) | 2.8864 | 2.9946 | 2.9984 | 5.6294 | 5.7433 | 5.9339 |
| (0.4, −0.375, −0.333) | 2.8987 | 2.9932 | 3.0144 | 5.6295 | 5.7559 | 5.9193 |
| (0.2, −0.375, −0.333) | 2.9200 | 3.0447 | 3.2776 | 5.6298 | 5.7185 | 5.8959 |
| (0.2, 0, −0.167) | 2.9051 | 3.0308 | 3.3912 | 5.6299 | 5.8150 | 5.9148 |
| (0.3, 0.25, 0.333) | 2.8873 | 3.0271 | 3.2898 | 5.6302 | 5.7710 | 5.9168 |
| (0.4, 0.5, 0.5) | 2.8535 | 3.0019 | 3.0293 | 5.6303 | 5.7382 | 5.9333 |
| (0.3, 0.25, −0.333) | 2.9026 | 3.0628 | 3.2980 | 5.6305 | 5.7572 | 5.9479 |
| (0.3, 0.375, 0.5) | 2.8714 | 3.0621 | 3.2561 | 5.6306 | 5.7435 | 5.9224 |
| (0.2, −0.125, −0.167) | 2.9051 | 2.9630 | 3.3407 | 5.6315 | 5.8116 | 5.8920 |
| (0, 0, 0.5) | 2.9426 | 3.0747 | 3.4484 | 5.6435 | 5.8117 | 5.9227 |
| (0.5, 0.375, −0.333) | 2.9047 | 2.9402 | 2.9665 | 5.6318 | 5.7570 | 5.9458 |
| (0.3, −0.125, −0.333) | 2.8975 | 3.0301 | 3.2057 | 5.6321 | 5.7796 | 5.9269 |
| (0.2, 0.25, 0) | 2.9082 | 3.0026 | 3.3468 | 5.6328 | 5.7347 | 5.8902 |
| (0, 0.125, 0.333) | 2.9309 | 3.0804 | 3.4471 | 5.6361 | 5.7961 | 5.9014 |
| (0.3, −0.375, −0.167) | 2.8767 | 2.9680 | 3.1436 | 5.6331 | 5.7540 | 5.8964 |
| (0.3, 0.125, −0.333) | 2.8978 | 3.0769 | 3.3215 | 5.6336 | 5.7707 | 5.9637 |
| (0.2, −0.375, 0.5) | 2.8839 | 3.0431 | 3.3117 | 5.6337 | 5.7277 | 5.9047 |
| (0.3, 0.375, 0.333) | 2.8679 | 3.0311 | 3.2616 | 5.6337 | 5.7527 | 5.9031 |
| (0.3, −0.25, 0.5) | 2.9026 | 2.9787 | 3.1310 | 5.6337 | 5.7564 | 5.9226 |
| (0.1, −0.125, −0.333) | 2.9186 | 3.0435 | 3.4079 | 5.6338 | 5.8042 | 5.8979 |
| (0.2, −0.25, 0) | 2.8842 | 2.9145 | 3.3295 | 5.6338 | 5.7971 | 5.8698 |
| (0.3, 0.375, −0.333) | 2.9161 | 3.0439 | 3.2262 | 5.6339 | 5.7303 | 5.9303 |
| (0.3, 0, 0.5) | 2.9335 | 3.0285 | 3.2534 | 5.6340 | 5.7762 | 5.9483 |
| (0.1, 0, 0.5) | 2.9271 | 3.0666 | 3.4171 | 5.6342 | 5.8145 | 5.9216 |
| (0.3, 0.5, −0.333) | 2.8973 | 3.0279 | 3.1567 | 5.6351 | 5.7167 | 5.9212 |
| (0.3, 0, −0.333) | 2.8988 | 3.0684 | 3.2827 | 5.6352 | 5.7769 | 5.9550 |
| (0.5, 0.5, 0.333) | 2.8818 | 2.9170 | 3.0158 | 5.6352 | 5.7489 | 5.9328 |
| (0.3, 0.5, −0.167) | 2.8612 | 2.9641 | 3.1631 | 5.6353 | 5.7271 | 5.9071 |
| (0.3, −0.125, 0.5) | 2.9431 | 2.9757 | 3.1773 | 5.6356 | 5.7702 | 5.9337 |
| (0.1, 0.125, 0.167) | 2.8936 | 3.0556 | 3.4439 | 5.6409 | 5.7810 | 5.8915 |
| (0.3, −0.375, 0.5) | 2.8396 | 3.0200 | 3.1339 | 5.6370 | 5.7306 | 5.9209 |
| (0.4, 0.375, −0.333) | 2.8728 | 3.0028 | 3.0594 | 5.6375 | 5.7427 | 5.9462 |
| (0.4, −0.25, −0.333) | 2.8608 | 3.0504 | 3.0676 | 5.6389 | 5.7601 | 5.9261 |
| (0.1, −0.125, 0.333) | 2.9118 | 3.0223 | 3.4410 | 5.6459 | 5.8067 | 5.9099 |
| (0.3, 0.375, 0.167) | 2.8664 | 2.9817 | 3.2424 | 5.6390 | 5.7495 | 5.8924 |
| (0.3, −0.25, −0.167) | 2.8631 | 2.9972 | 3.1626 | 5.6399 | 5.7771 | 5.9001 |
| (0.3, 0.125, 0.333) | 2.9174 | 3.0027 | 3.2714 | 5.6406 | 5.7734 | 5.9351 |
| (0.5, 0.25, 0.5) | 2.8587 | 3.0482 | 3.0765 | 5.6408 | 5.7499 | 5.9499 |
| (0.2, −0.125, 0.5) | 2.9025 | 3.0159 | 3.2971 | 5.6411 | 5.7808 | 5.9225 |
| (0.3, 0.375, −0.167) | 2.9130 | 2.9720 | 3.2012 | 5.6413 | 5.7258 | 5.9182 |
| (0.4, −0.375, 0.333) | 2.8552 | 2.9800 | 2.9984 | 5.6416 | 5.7464 | 5.9335 |
| (0.4, 0.375, 0.5) | 2.8557 | 3.0528 | 3.0890 | 5.6418 | 5.7375 | 5.9365 |
| (0.3, 0.5, 0.5) | 2.8672 | 3.0474 | 3.1819 | 5.6421 | 5.7178 | 5.9198 |
| (0.3, 0.5, 0) | 2.8751 | 2.9404 | 3.1882 | 5.6428 | 5.7394 | 5.8906 |
| (0.3, 0.375, 0) | 2.8850 | 2.9210 | 3.2131 | 5.6431 | 5.7362 | 5.8996 |
| (0.4, −0.125, 0.5) | 2.8602 | 3.0349 | 3.1357 | 5.6433 | 5.7518 | 5.9578 |
| (0.1, −0.125, 0.5) | 2.9369 | 3.0533 | 3.4049 | 5.6444 | 5.7905 | 5.9198 |
| (0.5, 0.25, −0.333) | 2.8552 | 2.9709 | 3.0325 | 5.6447 | 5.7532 | 5.9631 |
| (0.3, 0.25, 0.167) | 2.8788 | 2.9652 | 3.2521 | 5.6448 | 5.7584 | 5.9075 |
| (0.4, −0.25, 0.333) | 2.9032 | 2.9414 | 3.0085 | 5.6449 | 5.7526 | 5.9491 |
| (0.2, −0.25, 0.5) | 2.8866 | 3.0196 | 3.2873 | 5.6451 | 5.7482 | 5.9159 |
| (0.2, 0.125, 0) | 2.8733 | 3.0280 | 3.3818 | 5.6458 | 5.7701 | 5.9129 |
| (0.2, −0.25, 0.167) | 2.8325 | 2.9548 | 3.3368 | 5.6470 | 5.7872 | 5.8854 |
| (0.3, 0.25, −0.167) | 2.9232 | 2.9999 | 3.2572 | 5.6471 | 5.7426 | 5.9367 |
| (0.5, 0.375, 0.333) | 2.8518 | 2.9963 | 3.0530 | 5.6472 | 5.7461 | 5.9250 |
| (0.2, −0.125, 0) | 2.8544 | 2.9669 | 3.3545 | 5.6490 | 5.8083 | 5.8938 |

BoltzTraP2 returned 3.5390 eV for the valence band's top and 5.5409 eV for the conduction band's bottom. Their difference is a gap of 2.002 eV, against 0.755 eV in the run that relaxed the cell, which had rVV10 and other settings, and no Hubbard term. The gap is left as it is, with no hybrid's correction.

A series can swing between its points, so 32 further k-points beside the edges were calculated and kept out of the fit:

| k | V1 calculated | V1 fitted | C1 calculated | C1 fitted |
| --- | --- | --- | --- | --- |
| (0.003, 0.116, −0.174) | 3.5286 | 3.5286 | 5.6188 | 5.6188 |
| (−0.016, 0.119, −0.148) | 3.5261 | 3.5261 | 5.6225 | 5.6224 |
| (−0.01, 0.149, −0.214) | 3.5260 | 3.5261 | 5.6126 | 5.6126 |
| (−0.041, 0.169, −0.129) | 3.5175 | 3.5175 | 5.6161 | 5.6161 |
| (0.003, 0.241, −0.341) | 3.5282 | 3.5283 | 5.5818 | 5.5818 |
| (−0.016, 0.244, −0.315) | 3.5258 | 3.5258 | 5.5863 | 5.5863 |
| (−0.01, 0.274, −0.38) | 3.5233 | 3.5233 | 5.5761 | 5.5761 |
| (−0.041, 0.294, −0.295) | 3.5204 | 3.5204 | 5.5800 | 5.5799 |
| (0.003, 0.241, −0.174) | 3.5318 | 3.5317 | 5.5860 | 5.5860 |
| (−0.016, 0.244, −0.148) | 3.5249 | 3.5248 | 5.5903 | 5.5903 |
| (−0.01, 0.274, −0.214) | 3.5310 | 3.5309 | 5.5784 | 5.5784 |
| (−0.041, 0.294, −0.129) | 3.5056 | 3.5056 | 5.5842 | 5.5841 |
| (0.003, 0.366, 0.493) | 3.5197 | 3.5196 | 5.5537 | 5.5536 |
| (−0.016, 0.369, −0.481) | 3.5199 | 3.5199 | 5.5564 | 5.5564 |
| (−0.01, 0.399, 0.453) | 3.5133 | 3.5133 | 5.5516 | 5.5513 |
| (−0.041, 0.419, −0.462) | 3.5211 | 3.5211 | 5.5530 | 5.5530 |
| (0.003, 0.366, −0.341) | 3.5365 | 3.5366 | 5.5526 | 5.5526 |
| (−0.016, 0.369, −0.315) | 3.5316 | 3.5315 | 5.5560 | 5.5559 |
| (−0.01, 0.399, −0.38) | 3.5350 | 3.5350 | 5.5492 | 5.5493 |
| (−0.041, 0.419, −0.295) | 3.5167 | 3.5166 | 5.5541 | 5.5539 |
| (0.003, 0.491, 0.326) | 3.5056 | 3.5056 | 5.5456 | 5.5455 |
| (−0.016, 0.494, 0.352) | 3.5097 | 3.5097 | 5.5451 | 5.5451 |
| (−0.01, −0.476, 0.286) | 3.5004 | 3.5005 | 5.5471 | 5.5467 |
| (−0.041, −0.456, 0.371) | 3.5201 | 3.5202 | 5.5442 | 5.5443 |
| (0.003, 0.491, 0.493) | 3.5362 | 3.5362 | 5.5410 | 5.5410 |
| (−0.016, 0.494, −0.481) | 3.5352 | 3.5352 | 5.5416 | 5.5416 |
| (−0.01, −0.476, 0.453) | 3.5355 | 3.5355 | 5.5413 | 5.5413 |
| (−0.041, −0.456, −0.462) | 3.5286 | 3.5286 | 5.5432 | 5.5432 |
| (0.103, 0.366, 0.493) | 3.5042 | 3.5042 | 5.5540 | 5.5540 |
| (0.084, 0.369, −0.481) | 3.5173 | 3.5172 | 5.5506 | 5.5507 |
| (0.09, 0.399, 0.453) | 3.5062 | 3.5062 | 5.5512 | 5.5512 |
| (0.059, 0.419, −0.462) | 3.5280 | 3.5280 | 5.5451 | 5.5452 |

Over all the bands, weighted by how near each level is to its edge, the root mean square miss is 0.2 meV. The series overshoots the calculated edges by 3 meV at most.

### Valleys and band edges

A valley is a minimum of a band's distance from the gap. Minima with a barrier of under 15 meV between them count as one valley, which is placed at a point of symmetry if it holds one, and its depth is that of its lowest point. These lie within 0.3 eV of their edge. Copies are those that symmetry makes, less any that are joined in that way, and more copies or bands hold more carriers at the same energy. Each band here holds one electron to a cell, since the two spins are counted apart.

| Carriers | k | Depth (eV) | Copies | Bands |
| --- | --- | --- | --- | --- |
| holes | (0, 0.5, 0.5) | 0.000 | 1 | 1 |
| electrons | (0, 0.5, 0.5) | 0.000 | 1 | 1 |
| electrons | (0, 0.5, 0) | 0.125 | 1 | 1 |
| electrons | (0, 0.5, 0) | 0.273 | 1 | 1 |

The highest valence band is 0.63 eV wide among the calculated points, and the lowest conduction band 0.17 eV.

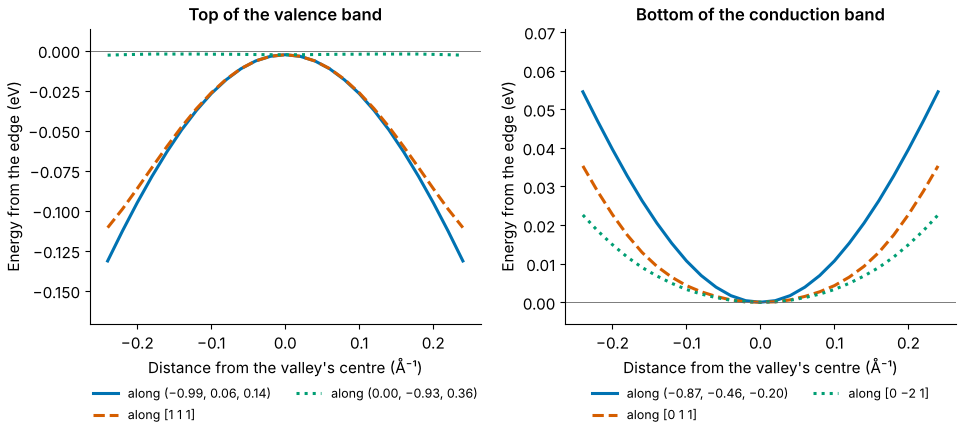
The interpolated bands of Y2V4Cu3O16 (S1) near each edge, in r²SCAN+U, along the three principal axes of that side's conductivity. Thick lines are the band at the edge, and thin ones any of the next three that come into view. The two panels have their own scales.

The band at the holes' edge, in eV from that edge, through k = (0, 0.5, 0.5):

| Distance (Å⁻¹) | Along (−0.99, 0.06, 0.14) | Along [1 1 1] | Along (0.00, −0.93, 0.36) |
| --- | --- | --- | --- |
| −0.24 | −0.1314 | −0.1106 | −0.0029 |
| −0.22 | −0.1127 | −0.0990 | −0.0026 |
| −0.20 | −0.0950 | −0.0862 | −0.0024 |
| −0.18 | −0.0785 | −0.0730 | −0.0022 |
| −0.16 | −0.0633 | −0.0600 | −0.0022 |
| −0.14 | −0.0495 | −0.0476 | −0.0022 |
| −0.12 | −0.0374 | −0.0363 | −0.0022 |
| −0.10 | −0.0269 | −0.0264 | −0.0023 |
| −0.08 | −0.0183 | −0.0180 | −0.0023 |
| −0.06 | −0.0114 | −0.0113 | −0.0024 |
| −0.04 | −0.0065 | −0.0065 | −0.0025 |
| −0.02 | −0.0036 | −0.0036 | −0.0026 |
| 0.00 | −0.0026 | −0.0026 | −0.0026 |
| 0.02 | −0.0036 | −0.0036 | −0.0026 |
| 0.04 | −0.0065 | −0.0065 | −0.0025 |
| 0.06 | −0.0114 | −0.0113 | −0.0024 |
| 0.08 | −0.0183 | −0.0180 | −0.0023 |
| 0.10 | −0.0269 | −0.0264 | −0.0023 |
| 0.12 | −0.0374 | −0.0363 | −0.0022 |
| 0.14 | −0.0495 | −0.0476 | −0.0022 |
| 0.16 | −0.0633 | −0.0600 | −0.0022 |
| 0.18 | −0.0785 | −0.0730 | −0.0022 |
| 0.20 | −0.0950 | −0.0862 | −0.0024 |
| 0.22 | −0.1127 | −0.0990 | −0.0026 |
| 0.24 | −0.1314 | −0.1106 | −0.0029 |

Its rise is its mean move away from the gap at ±0.04 Å⁻¹, and a parabola has m/mₑ = 3.81 eV Å² × k² over that rise. These masses are the fitted series' at this one point, and the next section's average over all the warm carriers.

| Along | Rise (meV) | Mass (mₑ) |
| --- | --- | --- |
| (−0.99, 0.06, 0.14) | 3.90 | 1.6 |
| [1 1 1] | 3.90 | 1.6 |
| (0.00, −0.93, 0.36) | −0.10 | flat |

The band at the electrons' edge, in eV from that edge, through k = (0, 0.5, 0.5):

| Distance (Å⁻¹) | Along (−0.87, −0.46, −0.20) | Along [0 1 1] | Along [0 −2 1] |
| --- | --- | --- | --- |
| −0.24 | 0.0545 | 0.0353 | 0.0226 |
| −0.22 | 0.0469 | 0.0287 | 0.0185 |
| −0.20 | 0.0396 | 0.0227 | 0.0149 |
| −0.18 | 0.0327 | 0.0174 | 0.0117 |
| −0.16 | 0.0263 | 0.0129 | 0.0090 |
| −0.14 | 0.0205 | 0.0093 | 0.0068 |
| −0.12 | 0.0153 | 0.0065 | 0.0049 |
| −0.10 | 0.0107 | 0.0043 | 0.0033 |
| −0.08 | 0.0069 | 0.0027 | 0.0021 |
| −0.06 | 0.0039 | 0.0015 | 0.0012 |
| −0.04 | 0.0017 | 0.0006 | 0.0005 |
| −0.02 | 0.0004 | 0.0001 | 0.0001 |
| 0.00 | 0.0000 | 0.0000 | 0.0000 |
| 0.02 | 0.0004 | 0.0001 | 0.0001 |
| 0.04 | 0.0017 | 0.0006 | 0.0005 |
| 0.06 | 0.0039 | 0.0015 | 0.0012 |
| 0.08 | 0.0069 | 0.0027 | 0.0021 |
| 0.10 | 0.0107 | 0.0043 | 0.0033 |
| 0.12 | 0.0153 | 0.0065 | 0.0049 |
| 0.14 | 0.0205 | 0.0093 | 0.0068 |
| 0.16 | 0.0263 | 0.0129 | 0.0090 |
| 0.18 | 0.0327 | 0.0174 | 0.0117 |
| 0.20 | 0.0396 | 0.0227 | 0.0149 |
| 0.22 | 0.0469 | 0.0287 | 0.0185 |
| 0.24 | 0.0545 | 0.0353 | 0.0226 |

Its rises and masses are found in the same way.

| Along | Rise (meV) | Mass (mₑ) |
| --- | --- | --- |
| (−0.87, −0.46, −0.20) | 1.70 | 3.6 |
| [0 1 1] | 0.60 | 10 |
| [0 −2 1] | 0.50 | 12 |

### Effective masses

The mass that counts for conduction averages over every valley and band that the carriers occupy. With one time τ between collisions, σ = ne²τ/m, so the calculated σ/τ and n give the tensor 1/m without any knowledge of τ.

For holes at 300 K, BoltzTraP2 returned these densities and conductivities, with σ/τ in 10¹⁶ S/(m s):

| Fermi level into the band (eV) | Holes per cm³ | xx | xy | xz | yy | yz | zz |
| --- | --- | --- | --- | --- | --- | --- | --- |
| −0.240 | 1.36×10¹⁶ | 0.0252 | −0.0006 | −0.0014 | 0.0026 | 0.0051 | 0.0139 |
| −0.220 | 2.95×10¹⁶ | 0.0547 | −0.0013 | −0.0029 | 0.0056 | 0.0111 | 0.0301 |
| −0.200 | 6.39×10¹⁶ | 0.1185 | −0.0028 | −0.0064 | 0.0122 | 0.0242 | 0.0652 |
| −0.180 | 1.38×10¹⁷ | 0.2568 | −0.0061 | −0.0138 | 0.0264 | 0.0523 | 0.1413 |
| −0.160 | 3.00×10¹⁷ | 0.5563 | −0.0132 | −0.0298 | 0.0572 | 0.1134 | 0.3060 |
| −0.140 | 6.49×10¹⁷ | 1.2047 | −0.0286 | −0.0645 | 0.1239 | 0.2455 | 0.6625 |
| −0.120 | 1.40×10¹⁸ | 2.6055 | −0.0618 | −0.1395 | 0.2678 | 0.5308 | 1.4323 |
| −0.100 | 3.03×10¹⁸ | 5.6204 | −0.1336 | −0.3006 | 0.5772 | 1.1440 | 3.0869 |
| −0.080 | 6.50×10¹⁸ | 12.0577 | −0.2877 | −0.6430 | 1.2363 | 2.4497 | 6.6099 |
| −0.060 | 1.38×10¹⁹ | 25.5730 | −0.6146 | −1.3555 | 2.6134 | 5.1747 | 13.9624 |
| −0.040 | 2.87×10¹⁹ | 53.0120 | −1.2914 | −2.7751 | 5.3810 | 10.6390 | 28.7033 |
| −0.020 | 5.71×10¹⁹ | 105.3710 | −2.6238 | −5.3793 | 10.5583 | 20.8044 | 56.1194 |

Between those rows, the 1.0×10¹⁷ holes per cm³ of a net doping of 10¹⁷ have this σ/τ, in the same unit:

```
    0.1855    -0.0044    -0.0099
   -0.0044     0.0191     0.0378
   -0.0099     0.0378     0.1021
```

Dividing by ne²/mₑ = 0.2818, also in that unit, gives 1/m in 1/mₑ:

```
    0.658    -0.016    -0.035
   -0.016     0.068     0.134
   -0.035     0.134     0.362
```

Its principal masses are 1.5 along (0.99, −0.06, −0.14), 2.4 along [1 1 1] and over 30 along (0.00, 0.93, −0.36). The conductivity mass of grains side by side is their harmonic mean, 2.76 mₑ. The Fermi level lies 0.188 eV from the edge, inside the gap, where one parabolic band of free electrons would hold 1.72×10¹⁶ per cm³. The density-of-states mass is therefore (1.00×10¹⁷/1.72×10¹⁶)^(2/3) = 3.24 mₑ.

With four different tenths of the k-points left out of the fit, though never the two at the edges, the conductivity mass is 2.755, 2.751, 2.756 and 2.755. Its largest change, 0.0062 mₑ, is taken as the error from the sampling.

For electrons at 300 K, BoltzTraP2 returned these densities and conductivities, with σ/τ in 10¹⁶ S/(m s):

| Fermi level into the band (eV) | Electrons per cm³ | xx | xy | xz | yy | yz | zz |
| --- | --- | --- | --- | --- | --- | --- | --- |
| −0.252 | 1.43×10¹⁶ | 0.0056 | 0.0011 | 0.0003 | 0.0038 | 0.0006 | 0.0037 |
| −0.232 | 3.11×10¹⁶ | 0.0121 | 0.0024 | 0.0006 | 0.0083 | 0.0013 | 0.0080 |
| −0.212 | 6.74×10¹⁶ | 0.0262 | 0.0053 | 0.0013 | 0.0180 | 0.0029 | 0.0174 |
| −0.192 | 1.46×10¹⁷ | 0.0569 | 0.0115 | 0.0028 | 0.0390 | 0.0063 | 0.0377 |
| −0.172 | 3.16×10¹⁷ | 0.1232 | 0.0248 | 0.0060 | 0.0844 | 0.0137 | 0.0817 |
| −0.152 | 6.85×10¹⁷ | 0.2669 | 0.0538 | 0.0129 | 0.1829 | 0.0297 | 0.1770 |
| −0.132 | 1.48×10¹⁸ | 0.5776 | 0.1163 | 0.0280 | 0.3958 | 0.0642 | 0.3831 |
| −0.112 | 3.21×10¹⁸ | 1.2478 | 0.2511 | 0.0607 | 0.8548 | 0.1386 | 0.8277 |
| −0.092 | 6.93×10¹⁸ | 2.6856 | 0.5394 | 0.1314 | 1.8390 | 0.2978 | 1.7820 |
| −0.072 | 1.49×10¹⁹ | 5.7335 | 1.1469 | 0.2841 | 3.9226 | 0.6334 | 3.8069 |
| −0.052 | 3.15×10¹⁹ | 12.0394 | 2.3876 | 0.6126 | 8.2205 | 1.3189 | 8.0044 |
| −0.032 | 6.55×10¹⁹ | 24.4781 | 4.7693 | 1.3113 | 16.6443 | 2.6343 | 16.3125 |

Between those rows, the 1.0×10¹⁷ electrons per cm³ of a net doping of 10¹⁷ have this σ/τ, in the same unit:

```
    0.038945     0.007850     0.001884
    0.007850     0.026690     0.004333
    0.001884     0.004333     0.025826
```

Dividing by ne²/mₑ = 0.2818, also in that unit, gives 1/m in 1/mₑ:

```
    0.13820     0.02786     0.00668
    0.02786     0.09471     0.01538
    0.00668     0.01538     0.09165
```

Its principal masses are 6.5 along (0.87, 0.46, 0.20), 10 along [0 1 1] and 14 along [0 2 −1]. The conductivity mass of grains side by side is their harmonic mean, 9.24 mₑ. The Fermi level lies 0.202 eV from the edge, inside the gap, where one parabolic band of free electrons would hold 1.03×10¹⁶ per cm³. The density-of-states mass is therefore (1.00×10¹⁷/1.03×10¹⁶)^(2/3) = 4.56 mₑ.

With four different tenths of the k-points left out of the fit, though never the two at the edges, the conductivity mass is 9.237, 9.312, 9.233 and 9.145. Its largest change, 0.098 mₑ, is taken as the error from the sampling. BoltzTraP2's four fits and sums, for both carriers, took 38 s on 4 CPUs (Intel Xeon).

Hotter carriers reach further from the edge, where a band is no longer a parabola and other valleys begin:

| Carriers | T (K) | Lightest | Middle | Heaviest | Conductivity mass | Density-of-states mass |
| --- | --- | --- | --- | --- | --- | --- |
| holes | 300 | 1.51 | 2.45 | over 30 | 2.76 | 3.24 |
| holes | 600 | 1.65 | 3.76 | over 30 | 3.38 | 2.80 |
| holes | 900 | 1.84 | 5.38 | over 30 | 4.01 | 2.53 |
| electrons | 300 | 6.47 | 10.4 | 13.6 | 9.24 | 4.56 |
| electrons | 600 | 13.3 | 19.5 | 24.7 | 18.0 | 4.94 |
| electrons | 900 | 20.3 | 28.4 | over 30 | 26.9 | 4.87 |

### The undoped crystal

A band holds carriers as N = 2(m kT/2πħ²)^(3/2) levels at its edge would, with m the density-of-states mass above. Heat then excites nᵢ = √(N_c N_v) exp(−E_g/2kT) of each kind. The gap is 2.002 eV, as these bands have it, and is kept at its value for atoms at rest.

| T (K) | N_c (per cm³) | N_v (per cm³) | E_g/2kT | nᵢ (per cm³) | Fermi level above the valence top (eV) |
| --- | --- | --- | --- | --- | --- |
| 300 | 2.45×10²⁰ | 1.46×10²⁰ | 38.72 | 2890 | 0.994 |
| 600 | 7.80×10²⁰ | 3.33×10²⁰ | 19.36 | 1.99×10¹² | 0.979 |
| 900 | 1.40×10²¹ | 5.26×10²⁰ | 12.91 | 2.13×10¹⁵ | 0.963 |

### The Hall effect

With one kind of carrier alone, a Hall measurement gives n/r in place of the carriers' density n. With one time between collisions, the factor r is 1 for a single parabolic band, and departs from it where bands are warped or where light and heavy carriers conduct together. The sums were taken on a mesh of 105×99×55. For each carrier, S is the sum of v²(−∂f/∂E) along an axis, in 1/mₑ, and A is that of the slopes times the band's curvature in the plane of two axes, in 1/mₑ². For a field along axis 3, r₃ = A₁₂/(S₁S₂), and likewise for the others. None is given where the carriers would have to move along an axis with a mass over 3, since they would hop. A time that changes with energy would raise r. The fit and these sums took 33 s on 16 CPUs (AMD EPYC).

For holes, axes 1, 2 and 3 lie along (−0.99, 0.06, 0.14), [1 1 1] and (0.00, −0.93, 0.36).

| T (K) | Per cm³ | S₁ | S₂ | S₃ | A₂₃ | A₁₃ | A₁₂ | r₃ |
| --- | --- | --- | --- | --- | --- | --- | --- | --- |
| 300 | 10¹⁷ | 0.6643 | 0.4082 | 0.01570 | 0.005509 | 0.001526 | 0.2698 | 0.99 |
| 300 | 10¹⁹ | 0.6636 | 0.4057 | 0.01565 | 0.005419 | 0.001452 | 0.2679 | 1.00 |
| 300 | 10²⁰ | 0.6564 | 0.3822 | 0.01532 | 0.004665 | 8.869×10⁻⁴ | 0.2500 | 1.00 |
| 600 | 10¹⁷ | 0.6038 | 0.2685 | 0.01621 | 0.003314 | −0.001671 | 0.1679 | 1.04 |
| 600 | 10¹⁹ | 0.6030 | 0.2666 | 0.01622 | 0.003285 | −0.001713 | 0.1666 | 1.04 |
| 600 | 10²⁰ | 0.5956 | 0.2500 | 0.01630 | 0.003045 | −0.002094 | 0.1545 | 1.05 |
| 900 | 10¹⁷ | 0.5382 | 0.1909 | 0.01883 | 0.002933 | −0.005256 | 0.1103 | 1.09 |
| 900 | 10¹⁹ | 0.5374 | 0.1897 | 0.01886 | 0.002924 | −0.005301 | 0.1094 | 1.09 |
| 900 | 10²⁰ | 0.5298 | 0.1791 | 0.01913 | 0.002851 | −0.005718 | 0.1016 | 1.09 |

### Limits

A mass's error bar is its largest change when a tenth of the k-points is left out of the fit. That covers the sampling alone, and not the functional or the model. Along (0.00, 0.93, −0.36) the holes' mass is over 3, so their motion that way would be by hopping, and band transport's values along it aren't to be believed. Any open shell's filling is the one in which the run settled, and wasn't compared with others. No Boltzmann mobility is given. Moments that heat has disordered would scatter the carriers and change their bands, which this calculation leaves out. Whether the crystal can be doped is a question for its defects.

## Thermoelectric transport in Y2V4Cu3O16 (S1)

The bands are VASP's, in r²SCAN, with a Hubbard U where the polymorph has one.

The values are those of state S1, which stands for the polymorph. The bands, and any rates of scattering, are those of the calculation of the carriers.

### From the bands alone

The Seebeck coefficient S is the mean entropy that a carrier takes with it, over its charge. It depends on how the time between collisions changes with energy, and not on its size, so with few carriers, all of one kind, the bands nearly settle it. Rigid bands are filled to each doping. Two simple models show how much it hangs on the scattering: one time for all carriers, and a rate in proportion to the density of states, as sound waves give. σ/τ is the conductivity for each second of that one time. A mean S is tr(σS)/tr σ, in which each direction counts by its conductivity, so off-diagonal terms can put it outside the three entries shown. The second model's rate can turn the sign of S, which is that model's doing and no prediction. Where heat excites about as many carriers as the doping gives, electrons and holes cancel in S, which then hangs on the gap and on the ratio of their times.

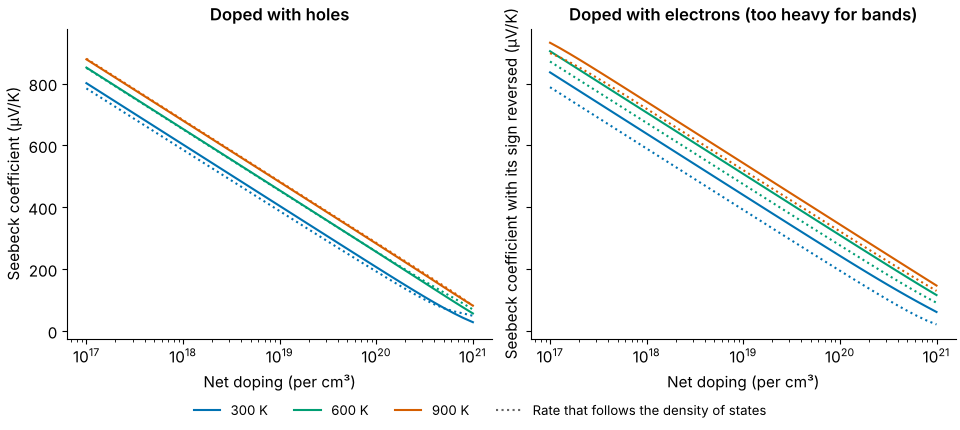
The Seebeck coefficient of Y2V4Cu3O16 (S1) from its bands alone, for grains side by side. Solid lines give every carrier the same time between collisions, and dotted ones a rate of scattering in proportion to the density of states. Where the carriers are too heavy for bands, the values are only formal.

With holes, BoltzTraP2's sums give the following, with S in μV/K:

| T (K) | Net doping per cm³ | Fermi level into the band (eV) | S xx | S yy | S zz | Mean S | Mean S in the second model | σ/τ (S/(m s)) |
| --- | --- | --- | --- | --- | --- | --- | --- | --- |
| 300 | 10¹⁷ | −0.188 | +813 | +815 | +781 | +801 | +784 | 1.02×10¹⁵ |
| 300 | 3×10¹⁷ | −0.160 | +719 | +721 | +686 | +707 | +690 | 3.07×10¹⁵ |
| 300 | 10¹⁸ | −0.129 | +615 | +617 | +583 | +603 | +586 | 1.02×10¹⁶ |
| 300 | 3×10¹⁸ | −0.100 | +520 | +522 | +488 | +508 | +491 | 3.06×10¹⁶ |
| 300 | 10¹⁹ | −0.069 | +417 | +419 | +384 | +405 | +388 | 1.02×10¹⁷ |
| 300 | 3×10¹⁹ | −0.039 | +322 | +326 | +289 | +310 | +294 | 3.04×10¹⁷ |
| 300 | 10²⁰ | −0.002 | +220 | +227 | +183 | +207 | +193 | 9.90×10¹⁷ |
| 300 | 3×10²⁰ | +0.043 | +130 | +144 | +82 | +115 | +106 | 2.75×10¹⁸ |
| 300 | 10²¹ | +0.138 | +42 | +60 | −42 | +29 | +49 | 6.49×10¹⁸ |
| 600 | 10¹⁷ | −0.419 | +868 | +901 | +814 | +852 | +851 | 8.35×10¹⁴ |
| 600 | 3×10¹⁷ | −0.363 | +773 | +806 | +720 | +757 | +756 | 2.50×10¹⁵ |
| 600 | 10¹⁸ | −0.300 | +669 | +702 | +616 | +653 | +652 | 8.34×10¹⁵ |
| 600 | 3×10¹⁸ | −0.243 | +574 | +608 | +521 | +559 | +557 | 2.50×10¹⁶ |
| 600 | 10¹⁹ | −0.181 | +471 | +504 | +417 | +455 | +454 | 8.32×10¹⁶ |
| 600 | 3×10¹⁹ | −0.122 | +376 | +410 | +322 | +360 | +359 | 2.48×10¹⁷ |
| 600 | 10²⁰ | −0.055 | +272 | +308 | +215 | +256 | +257 | 8.10×10¹⁷ |
| 600 | 3×10²⁰ | +0.016 | +176 | +218 | +114 | +160 | +165 | 2.28×10¹⁸ |
| 600 | 10²¹ | +0.138 | +66 | +135 | −6 | +57 | +70 | 5.89×10¹⁸ |
| 900 | 10¹⁷ | −0.664 | +889 | +958 | +845 | +878 | +880 | 7.03×10¹⁴ |
| 900 | 3×10¹⁷ | −0.579 | +795 | +865 | +751 | +784 | +786 | 2.11×10¹⁵ |
| 900 | 10¹⁸ | −0.486 | +691 | +761 | +647 | +680 | +682 | 7.02×10¹⁵ |
| 900 | 3×10¹⁸ | −0.400 | +596 | +667 | +553 | +586 | +587 | 2.11×10¹⁶ |
| 900 | 10¹⁹ | −0.307 | +493 | +563 | +449 | +482 | +484 | 7.01×10¹⁶ |
| 900 | 3×10¹⁹ | −0.220 | +398 | +469 | +354 | +387 | +389 | 2.09×10¹⁷ |
| 900 | 10²⁰ | −0.122 | +293 | +366 | +249 | +283 | +285 | 6.84×10¹⁷ |
| 900 | 3×10²⁰ | −0.023 | +196 | +275 | +152 | +187 | +190 | 1.94×10¹⁸ |
| 900 | 10²¹ | +0.126 | +83 | +181 | +62 | +82 | +82 | 5.21×10¹⁸ |

With four different tenths of the k-points left out of the fit, the mean S at 300 K and 10¹⁹ holes per cm³ is +404.5, +404.3, +404.6 and +404.5.

With electrons, which are too heavy for band transport, so that these are formal values, BoltzTraP2's sums give the following, with S in μV/K:

| T (K) | Net doping per cm³ | Fermi level into the band (eV) | S xx | S yy | S zz | Mean S | Mean S in the second model | σ/τ (S/(m s)) |
| --- | --- | --- | --- | --- | --- | --- | --- | --- |
| 300 | 10¹⁷ | −0.202 | −838 | −829 | −848 | −836 | −788 | 3.05×10¹⁴ |
| 300 | 3×10¹⁷ | −0.173 | −744 | −734 | −754 | −742 | −694 | 9.14×10¹⁴ |
| 300 | 10¹⁸ | −0.142 | −640 | −631 | −650 | −638 | −590 | 3.05×10¹⁵ |
| 300 | 3×10¹⁸ | −0.114 | −545 | −536 | −555 | −543 | −495 | 9.13×10¹⁵ |
| 300 | 10¹⁹ | −0.082 | −442 | −432 | −452 | −440 | −392 | 3.03×10¹⁶ |
| 300 | 3×10¹⁹ | −0.053 | −347 | −338 | −358 | −345 | −297 | 8.97×10¹⁶ |
| 300 | 10²⁰ | −0.020 | −245 | −235 | −256 | −243 | −195 | 2.86×10¹⁷ |
| 300 | 3×10²⁰ | +0.014 | −153 | −142 | −169 | −153 | −104 | 7.51×10¹⁷ |
| 300 | 10²¹ | +0.063 | −52 | −43 | −91 | −62 | −21 | 1.65×10¹⁸ |
| 600 | 10¹⁷ | −0.463 | −897 | −897 | −923 | −905 | −871 | 1.57×10¹⁴ |
| 600 | 3×10¹⁷ | −0.407 | −803 | −802 | −828 | −810 | −777 | 4.70×10¹⁴ |
| 600 | 10¹⁸ | −0.344 | −699 | −699 | −725 | −706 | −673 | 1.57×10¹⁵ |
| 600 | 3×10¹⁸ | −0.287 | −604 | −604 | −630 | −612 | −578 | 4.69×10¹⁵ |
| 600 | 10¹⁹ | −0.225 | −500 | −500 | −526 | −508 | −475 | 1.56×10¹⁶ |
| 600 | 3×10¹⁹ | −0.168 | −406 | −406 | −432 | −413 | −380 | 4.65×10¹⁶ |
| 600 | 10²⁰ | −0.104 | −302 | −302 | −329 | −310 | −277 | 1.51×10¹⁷ |
| 600 | 3×10²⁰ | −0.043 | −207 | −209 | −236 | −216 | −185 | 4.20×10¹⁷ |
| 600 | 10²¹ | +0.033 | −102 | −110 | −136 | −116 | −92 | 1.10×10¹⁸ |
| 900 | 10¹⁷ | −0.740 | −918 | −934 | −947 | −932 | −898 | 1.05×10¹⁴ |
| 900 | 3×10¹⁷ | −0.655 | −836 | −841 | −857 | −844 | −820 | 3.14×10¹⁴ |
| 900 | 10¹⁸ | −0.562 | −734 | −737 | −753 | −741 | −718 | 1.05×10¹⁵ |
| 900 | 3×10¹⁸ | −0.477 | −639 | −643 | −659 | −647 | −624 | 3.14×10¹⁵ |
| 900 | 10¹⁹ | −0.383 | −535 | −539 | −555 | −543 | −520 | 1.04×10¹⁶ |
| 900 | 3×10¹⁹ | −0.297 | −441 | −444 | −460 | −448 | −426 | 3.12×10¹⁶ |
| 900 | 10²⁰ | −0.203 | −337 | −341 | −357 | −345 | −322 | 1.02×10¹⁷ |
| 900 | 3×10²⁰ | −0.114 | −242 | −247 | −262 | −250 | −229 | 2.92×10¹⁷ |
| 900 | 10²¹ | −0.006 | −138 | −145 | −156 | −147 | −130 | 8.26×10¹⁷ |

With four different tenths of the k-points left out of the fit, the mean S at 300 K and 10¹⁹ electrons per cm³ is −439.7, −439.6, −439.5 and −438.0.

### Limits

The error bar on a Seebeck coefficient from the bands alone is its largest change when a tenth of the k-points is left out of the fit. That covers the sampling alone, and not the functional or the model. Along (0.00, 0.93, −0.36) the holes' mass is over 3, so their motion that way would be by hopping, and band transport's values along it aren't to be believed. U − J is 3.6 eV on Cu d, as fixed by matching HSE06's moment in this compound. The moments were started parallel, as in the lowest of the calculated orders that fit this cell, and the cell ended with 3.0 μB. That state is kept at every temperature. That parts the two spins' edges by 434 meV for holes and 636 meV for electrons. Once heat disorders the moments both spins would count alike, which can double a band's effective density of states and add up to (k/e) ln 2 to the size of its Seebeck coefficient. Any open shell's filling is the one in which the run settled, and wasn't compared with others. No power factor is given. Moments that heat has disordered would scatter the carriers and change their bands, which this calculation leaves out. The electrons are so heavy that they may hop, and the Seebeck coefficient of a band then doesn't apply. The bands are taken as rigid, and as they are at 0 K. Whether the crystal can be doped so far, or survives these temperatures, isn't decided here.
